# Simulated properties of Mg5Sb4S2O9, polymorph S11

The nominal charges in Mg5Sb4S2O9 are Mg +2, Sb +3, S -2 and O -2. A structure search gave the polymorphs and their orderings their names. “The learned potential” is the interatomic potential of that search. Our DFT code, like VASP, is a plane-wave DFT code. These logs supplement a report on the compound, whose other calculations supply the inputs that aren't derived here.

S11, an ordered state, as relaxed in r²SCAN+rVV10 with no U, in fractional coordinates:
P1; a 5.362, b 8.029, c 8.172, α 71.7, β 87.7, γ 70.6
Mg 0.208 0.628 0.845
Mg 0.021 0.038 0.750
Mg 0.644 0.734 0.024
Mg 0.874 0.414 0.803
Mg 0.441 0.176 0.835
Sb 0.608 0.901 0.541
Sb 0.442 0.507 0.525
Sb 0.076 0.338 0.204
Sb 0.036 0.935 0.121
S 0.880 0.598 0.322
S 0.517 0.334 0.116
O 0.718 0.284 0.676
O 0.097 0.152 0.942
O 0.936 0.852 0.669
O 0.924 0.531 0.975
O 0.739 0.961 0.971
O 0.369 0.052 0.664
O 0.266 0.791 0.977
O 0.213 0.446 0.716
O 0.544 0.649 0.677
Mg has 4 to 6 S/O at 1.95–2.76 Å; Sb has 3 S/O at 1.94–2.47 Å.
By those neighbours, the Mg polyhedra share corners and edges with one another and form sheets; the Sb polyhedra share corners with one another and form isolated groups. All the bonds between cations and anions together form sheets.

A calculation below may use another cell or other axes, or relax the structure again.

## Charges and bonding of Mg5Sb4S2O9 in polymorph S11

It is one ordered structure, in space group P1.

Bader's analysis divides space at the surfaces across which the electron density has no gradient, so that each nucleus has a basin. The basins were found in the density of all electrons, rebuilt from the projector-augmented waves, with the weights of Yu and Trinkle in critic2. The smooth valence density was then added up in them, since a grid can't resolve the cusps at the nuclei.

The cell has 20 atoms, and these vectors in Å, which fix the axes x, y and z and all fractional coordinates: a₁ = (5.3617, 0.0033, -0.0129); a₂ = (2.6584, 7.5765, -0.0168); a₃ = (0.3416, 2.6099, 7.7367). The density is that of r²SCAN+rVV10 in VASP at 600 eV, on a 5×3×3 mesh of k-points, and is tabulated on a grid of 90×144×144 points.

```
       N       E                     dE             d eps       ncg     rms          rms(c)
DAV:   1    -0.229376460678E+03   -0.22938E+03   -0.74840E+00  7624   0.410E+01    0.465E+00
DAV:   2    -0.228832405416E+03    0.54406E+00   -0.16312E+00  7552   0.288E+01    0.137E+00
DAV:   3    -0.228857690930E+03   -0.25286E-01   -0.65807E-01  7912   0.799E+00    0.119E+00
DAV:   4    -0.228849889464E+03    0.78015E-02   -0.57750E-02  7592   0.337E+00    0.844E-01
DAV:   5    -0.228851392343E+03   -0.15029E-02   -0.11414E-02  7912   0.208E+00    0.260E-01
DAV:   6    -0.228850542227E+03    0.85012E-03   -0.79287E-03  7752   0.159E+00    0.928E-02
DAV:   7    -0.228850464472E+03    0.77755E-04   -0.14431E-03  7776   0.407E-01    0.450E-02
DAV:   8    -0.228850482424E+03   -0.17952E-04   -0.16182E-04  6504   0.225E-01    0.397E-02
DAV:   9    -0.228850447985E+03    0.34438E-04   -0.82106E-05  5608   0.122E-01    0.198E-02
DAV:  10    -0.228850441281E+03    0.67038E-05   -0.24345E-05  3960   0.889E-02    0.659E-03
DAV:  11    -0.228850440022E+03    0.12592E-05   -0.12181E-05  3624   0.717E-02
   1 F= -.22885044E+03 E0= -.22885044E+03  d E =-.302926E-29
```

This is critic2's table, with the atoms in order of atomic number. Volumes are in bohr³, each of 0.14818 Å³. The last column has the valence electrons in each basin, and the columns cp, ncp and mult, which label the sites, aren't used. Nor are Pop and Lap, the sums of the whole density and its Laplacian, which the cusps spoil.

```
* Integrated atomic properties
# Integrable properties 1 to 4
# Id   cp   ncp   Name  Z   mult     Volume            Pop             Lap          electrons
  1    1    1      O    8   --   1.09600717E+02  9.47898816E+00 -1.05028405E-01  7.45972961E+00
  2    2    2      O    8   --   9.45566416E+01  9.49414692E+00  6.57455756E-01  7.46797168E+00
  3    3    3      O    8   --   1.17600275E+02  9.44045450E+00  8.45349810E-01  7.41393710E+00
  4    4    4      O    8   --   9.22711003E+01  9.49295438E+00 -2.56180900E-01  7.45988275E+00
  5    5    5      O    8   --   1.02605716E+02  9.47995719E+00  4.72002995E-01  7.45628854E+00
  6    6    6      O    8   --   1.16352311E+02  9.42960430E+00 -4.56961454E-01  7.41656098E+00
  7    7    7      O    8   --   1.03912692E+02  9.53720358E+00  9.18326583E-02  7.47488089E+00
  8    8    8      O    8   --   9.75277879E+01  9.51397415E+00 -6.26748809E-01  7.47201240E+00
  9    9    9      O    8   --   9.87979339E+01  9.40911025E+00 -1.44600180E-01  7.40167562E+00
  10   10   10     Mg   12  --   3.34392714E+01  1.02039333E+01  2.57439057E-01  3.15655310E-01
  11   11   11     Mg   12  --   3.41062130E+01  1.02775290E+01 -3.18158330E-01  3.14029217E-01
  12   12   12     Mg   12  --   3.74969861E+01  1.02438048E+01 -4.69208878E-01  3.34448778E-01
  13   13   13     Mg   12  --   3.33051110E+01  1.01672332E+01  3.50009208E-01  3.20973691E-01
  14   14   14     Mg   12  --   3.32601148E+01  1.01939165E+01 -3.16378843E-01  3.16323347E-01
  15   15   15     S    16  --   1.90806875E+02  1.70469277E+01  6.16182584E-02  7.11676581E+00
  16   16   16     S    16  --   2.06531502E+02  1.69433021E+01 -1.08884186E-01  7.15603678E+00
  17   17   17     Sb   51  --   1.60581408E+02  4.78521637E+01 -3.58908973E-01  1.31630251E+01
  18   18   18     Sb   51  --   1.42811192E+02  4.77473730E+01  1.89411524E-01  1.31621764E+01
  19   19   19     Sb   51  --   1.63016916E+02  4.79883265E+01  5.35860150E-01  1.35826906E+01
  20   20   20     Sb   51  --   1.53121198E+02  4.79213617E+01 -2.99920459E-01  1.31949358E+01
------------------------------------------------------------------------------------------------
  Sum                            2.12170196E+03  3.61862265E+02 -5.15332221E-12  1.36000000E+02
```

critic2 took 7.9 s, reading the grids included, with 16 threads (Intel(R) Xeon(R) Processor).

The basins hold 136.000 of the cell's 136 valence electrons, and fill 314.40 of its 314.40 Å³. An atom's charge is the valence count that the calculation gives it, less the electrons N in its basin. Its radius is that of a sphere of the basin's volume.

| Site | Atoms | Fractional position | Valence | N | Charge (e) | Volume (Å³) | Radius (Å) |
| --- | --- | --- | --- | --- | --- | --- | --- |
| Mg1 | 1 | 0.208 0.628 0.845 | 2 | 0.316 | +1.684 | 4.96 | 1.06 |
| Mg2 | 1 | 0.021 0.038 0.750 | 2 | 0.314 | +1.686 | 5.05 | 1.06 |
| Mg3 | 1 | 0.644 0.734 0.024 | 2 | 0.334 | +1.666 | 5.56 | 1.10 |
| Mg4 | 1 | 0.874 0.414 0.803 | 2 | 0.321 | +1.679 | 4.94 | 1.06 |
| Mg5 | 1 | 0.441 0.176 0.835 | 2 | 0.316 | +1.684 | 4.93 | 1.06 |
| Sb1 | 1 | 0.608 0.901 0.541 | 15 | 13.163 | +1.837 | 23.80 | 1.78 |
| Sb2 | 1 | 0.442 0.507 0.525 | 15 | 13.162 | +1.838 | 21.16 | 1.72 |
| Sb3 | 1 | 0.076 0.338 0.204 | 15 | 13.583 | +1.417 | 24.16 | 1.79 |
| Sb4 | 1 | 0.036 0.935 0.121 | 15 | 13.195 | +1.805 | 22.69 | 1.76 |
| S1 | 1 | 0.880 0.598 0.322 | 6 | 7.117 | -1.117 | 28.27 | 1.89 |
| S2 | 1 | 0.517 0.334 0.116 | 6 | 7.156 | -1.156 | 30.60 | 1.94 |
| O1 | 1 | 0.718 0.284 0.676 | 6 | 7.460 | -1.460 | 16.24 | 1.57 |
| O2 | 1 | 0.097 0.152 0.942 | 6 | 7.468 | -1.468 | 14.01 | 1.50 |
| O3 | 1 | 0.936 0.852 0.669 | 6 | 7.414 | -1.414 | 17.43 | 1.61 |
| O4 | 1 | 0.924 0.531 0.975 | 6 | 7.460 | -1.460 | 13.67 | 1.48 |
| O5 | 1 | 0.739 0.961 0.971 | 6 | 7.456 | -1.456 | 15.20 | 1.54 |
| O6 | 1 | 0.369 0.052 0.664 | 6 | 7.417 | -1.417 | 17.24 | 1.60 |
| O7 | 1 | 0.266 0.791 0.977 | 6 | 7.475 | -1.475 | 15.40 | 1.54 |
| O8 | 1 | 0.213 0.446 0.716 | 6 | 7.472 | -1.472 | 14.45 | 1.51 |
| O9 | 1 | 0.544 0.649 0.677 | 6 | 7.402 | -1.402 | 14.64 | 1.52 |

For an error bar the charges were found again in r²SCAN with lighter settings: 500 eV, a 3×2×2 mesh, a grid of 80×120×120 points and no rVV10.

```
* Integrated atomic properties
# Integrable properties 1 to 4
# Id   cp   ncp   Name  Z   mult     Volume            Pop             Lap          electrons
  1    1    1      O    8   --   1.09600637E+02  9.49021234E+00 -7.62811501E-01  7.46034594E+00
  2    2    2      O    8   --   9.44187829E+01  9.53330047E+00 -4.77697422E-01  7.46664249E+00
  3    3    3      O    8   --   1.17798626E+02  9.44078984E+00  1.04198444E+00  7.41496358E+00
  4    4    4      O    8   --   9.20511931E+01  9.54980203E+00 -2.97020340E-01  7.45824884E+00
  5    5    5      O    8   --   1.02632375E+02  9.47773468E+00 -8.61399248E-01  7.45718397E+00
  6    6    6      O    8   --   1.16184111E+02  9.42086175E+00  2.93245245E-01  7.41601297E+00
  7    7    7      O    8   --   1.03906138E+02  9.51527303E+00 -4.33236330E-01  7.47490515E+00
  8    8    8      O    8   --   9.75306399E+01  9.51407712E+00 -3.88855144E-01  7.47261836E+00
  9    9    9      O    8   --   9.86860791E+01  9.40609317E+00 -9.57840628E-01  7.40087305E+00
  10   10   10     Mg   12  --   3.35606705E+01  1.00914659E+01  4.84766265E-01  3.16513087E-01
  11   11   11     Mg   12  --   3.43541564E+01  1.01767179E+01  9.79541388E-01  3.15541791E-01
  12   12   12     Mg   12  --   3.77679936E+01  1.02574977E+01  1.04110331E+00  3.35705097E-01
  13   13   13     Mg   12  --   3.34916139E+01  1.02347181E+01  2.96499956E-01  3.22222385E-01
  14   14   14     Mg   12  --   3.34589607E+01  1.02186302E+01 -2.14117244E-01  3.17949273E-01
  15   15   15     S    16  --   1.90668065E+02  1.67919192E+01  2.27868038E-01  7.11836481E+00
  16   16   16     S    16  --   2.06727569E+02  1.71431744E+01  5.14456806E-01  7.15864993E+00
  17   17   17     Sb   51  --   1.60273516E+02  4.92819403E+01 -9.83238181E-01  1.31609597E+01
  18   18   18     Sb   51  --   1.42756635E+02  4.88042378E+01  1.23482345E+00  1.31586601E+01
  19   19   19     Sb   51  --   1.63023811E+02  4.78276157E+01 -3.06338534E+00  1.35830473E+01
  20   20   20     Sb   51  --   1.52810394E+02  4.75289592E+01  2.32531248E+00  1.31905936E+01
------------------------------------------------------------------------------------------------
  Sum                            2.12170196E+03  3.63705021E+02 -3.25517391E-13  1.36000001E+02
```

critic2 took 6.0 s, reading the grids included, with 16 threads (AMD EPYC).

Then they were found with those settings in the hybrid HSE06.

```
       N       E                     dE             d eps       ncg     rms          rms(c)
DAV:   1    -0.137807800769E+03   -0.13781E+03   -0.26490E+00  2348   0.155E+01    0.745E-01
DAV:   2    -0.137836539114E+03   -0.28738E-01   -0.21001E-01  2244   0.708E+00    0.812E-01
DAV:   3    -0.137836125083E+03    0.41403E-03   -0.26506E-02  2174   0.168E+00    0.685E-01
DAV:   4    -0.137835653579E+03    0.47150E-03   -0.51449E-03  1852   0.732E-01    0.505E-01
DAV:   5    -0.137835307934E+03    0.34565E-03   -0.51163E-04   922   0.501E-01    0.379E-01
DAV:   6    -0.137835100147E+03    0.20779E-03   -0.75634E-04   910   0.630E-01    0.287E-01
DAV:   7    -0.137835000102E+03    0.10005E-03   -0.62609E-04   798   0.571E-01    0.216E-01
DAV:   8    -0.137834977945E+03    0.22156E-04   -0.64367E-04   806   0.683E-01    0.162E-01
DAV:   9    -0.137835005002E+03   -0.27057E-04   -0.79092E-04   824   0.577E-01    0.121E-01
DAV:  10    -0.137835044613E+03   -0.39611E-04   -0.55914E-04   766   0.680E-01    0.909E-02
DAV:  11    -0.137835100173E+03   -0.55560E-04   -0.65000E-04   794   0.532E-01    0.685E-02
DAV:  12    -0.137835150584E+03   -0.50411E-04   -0.48275E-04   720   0.641E-01    0.521E-02
DAV:  13    -0.137835201009E+03   -0.50425E-04   -0.48376E-04   718   0.468E-01    0.396E-02
DAV:  14    -0.137835244976E+03   -0.43967E-04   -0.39707E-04   700   0.580E-01
   1 F= -.13783524E+03 E0= -.13783524E+03  d E =-.267449E-13
```

```
* Integrated atomic properties
# Integrable properties 1 to 4
# Id   cp   ncp   Name  Z   mult     Volume            Pop             Lap          electrons
  1    1    1      O    8   --   1.09665082E+02  9.49280804E+00 -5.52577617E-01  7.46338608E+00
  2    2    2      O    8   --   9.46240356E+01  9.54034633E+00 -5.07670441E-01  7.47395245E+00
  3    3    3      O    8   --   1.18021921E+02  9.44677293E+00  9.75189444E-01  7.42156052E+00
  4    4    4      O    8   --   9.20630723E+01  9.55254709E+00 -2.66399076E-01  7.46153551E+00
  5    5    5      O    8   --   1.02614282E+02  9.47979151E+00 -8.14466598E-01  7.45943360E+00
  6    6    6      O    8   --   1.16497097E+02  9.42750139E+00  3.56680524E-01  7.42332770E+00
  7    7    7      O    8   --   1.03849634E+02  9.51680762E+00 -4.66361928E-01  7.47656275E+00
  8    8    8      O    8   --   9.75799721E+01  9.51664306E+00 -4.12367029E-01  7.47549645E+00
  9    9    9      O    8   --   9.90406145E+01  9.41773784E+00 -1.07945348E+00  7.41242433E+00
  10   10   10     Mg   12  --   3.36808368E+01  1.00990083E+01  5.20170201E-01  3.23326868E-01
  11   11   11     Mg   12  --   3.44352049E+01  1.01833452E+01  9.78140241E-01  3.21495862E-01
  12   12   12     Mg   12  --   3.78798379E+01  1.02643094E+01  1.01301739E+00  3.41845813E-01
  13   13   13     Mg   12  --   3.35694619E+01  1.02413219E+01  2.61194332E-01  3.28149690E-01
  14   14   14     Mg   12  --   3.35564144E+01  1.02258062E+01 -2.12082239E-01  3.24390636E-01
  15   15   15     S    16  --   1.91653276E+02  1.68095596E+01  1.03801194E-01  7.13581615E+00
  16   16   16     S    16  --   2.07492229E+02  1.71527261E+01  5.37024661E-01  7.16815538E+00
  17   17   17     Sb   51  --   1.59273641E+02  4.92560711E+01 -9.53659450E-01  1.31351486E+01
  18   18   18     Sb   51  --   1.41659079E+02  4.87739618E+01  1.15591522E+00  1.31285222E+01
  19   19   19     Sb   51  --   1.62460084E+02  4.78024303E+01 -2.88032845E+00  1.35583254E+01
  20   20   20     Sb   51  --   1.52086187E+02  4.75056255E+01  2.24423309E+00  1.31671454E+01
------------------------------------------------------------------------------------------------
  Sum                            2.12170196E+03  3.63705121E+02  3.63131747E-12  1.36000001E+02
```

The error bar is the root of the sum of the squares of the two changes in each element's mean. It covers the settings and the choice between these two functionals, and not the choice of how to divide space.

| Element | First run (e) | Lighter settings (e) | HSE06 (e) | ± |
| --- | --- | --- | --- | --- |
| Mg | +1.680 | +1.678 | +1.672 | 0.006 |
| Sb | +1.724 | +1.727 | +1.753 | 0.026 |
| S | -1.136 | -1.139 | -1.152 | 0.014 |
| O | -1.447 | -1.447 | -1.452 | 0.005 |

Hirshfeld's rule divides space otherwise. It shares the density at each point among the atoms in proportion to their free, neutral densities, and usually gives smaller charges. Here it was applied to the smooth valence density of the first run.

```
* Integrated atomic properties
# Integrable properties 1 to 4
# Id   cp   ncp   Name  Z   mult     Volume            Pop             Lap          electrons
  1    1    1      O    8   --   5.74170251E+01  8.34585051E+00 -2.77647028E+00  6.31171884E+00
  2    2    2      O    8   --   5.31050193E+01  8.35564274E+00 -2.83200272E+00  6.31501180E+00
  3    3    3      O    8   --   6.14642955E+01  8.37627767E+00 -2.61019017E+00  6.33469819E+00
  4    4    4      O    8   --   5.21486007E+01  8.35366836E+00 -2.80406268E+00  6.30062731E+00
  5    5    5      O    8   --   5.54210848E+01  8.35004258E+00 -2.76234892E+00  6.30892070E+00
  6    6    6      O    8   --   6.10740533E+01  8.36191798E+00 -2.61918941E+00  6.33401657E+00
  7    7    7      O    8   --   5.57532994E+01  8.39559317E+00 -2.78535315E+00  6.31809085E+00
  8    8    8      O    8   --   5.40597303E+01  8.37531330E+00 -2.78818172E+00  6.31543494E+00
  9    9    9      O    8   --   5.44943402E+01  8.29454312E+00 -2.86006658E+00  6.27818042E+00
  10   10   10     Mg   12  --   9.83829659E+01  1.16076111E+01  3.38066059E+00  1.74839352E+00
  11   11   11     Mg   12  --   1.09541080E+02  1.16590823E+01  3.49007817E+00  1.72733074E+00
  12   12   12     Mg   12  --   1.14496248E+02  1.15965454E+01  2.91026945E+00  1.71986959E+00
  13   13   13     Mg   12  --   9.80342494E+01  1.15604064E+01  3.39494684E+00  1.74764116E+00
  14   14   14     Mg   12  --   1.01387741E+02  1.15948278E+01  3.40195473E+00  1.74774861E+00
  15   15   15     S    16  --   1.37577574E+02  1.61676279E+01 -1.12071382E+00  6.23561589E+00
  16   16   16     S    16  --   1.43755069E+02  1.60292726E+01 -1.18021360E+00  6.24035506E+00
  17   17   17     Sb   51  --   2.16479445E+02  4.91512132E+01  3.03517204E+00  1.44661834E+01
  18   18   18     Sb   51  --   1.95817955E+02  4.90519419E+01  2.97306577E+00  1.44603101E+01
  19   19   19     Sb   51  --   2.03501642E+02  4.90090564E+01  1.62798351E+00  1.45969059E+01
  20   20   20     Sb   51  --   1.97790547E+02  4.92258304E+01  2.92466195E+00  1.44929468E+01
------------------------------------------------------------------------------------------------
  Sum                            2.12170196E+03  3.61862265E+02 -1.32757805E-10  1.36000000E+02
```

critic2 took 19.0 s, reading the grids included, with 16 threads (Intel(R) Xeon(R) Processor).

| Element | Valence | Mean N | Hirshfeld charge (e) | Bader charge (e) |
| --- | --- | --- | --- | --- |
| Mg | 2 | 1.738 | +0.262 | +1.680 |
| Sb | 15 | 14.504 | +0.496 | +1.724 |
| S | 6 | 6.238 | -0.238 | -1.136 |
| O | 6 | 6.313 | -0.313 | -1.447 |

The nominal charges are oxidation states that were assumed with the composition, and not calculated, so they need not be this structure's. Against them the mean Bader charges are Mg +1.68 for +2 (84%), Sb +1.72 for +3 (57%), S -1.14 for -2 (57%) and O -1.45 for -2 (72%).

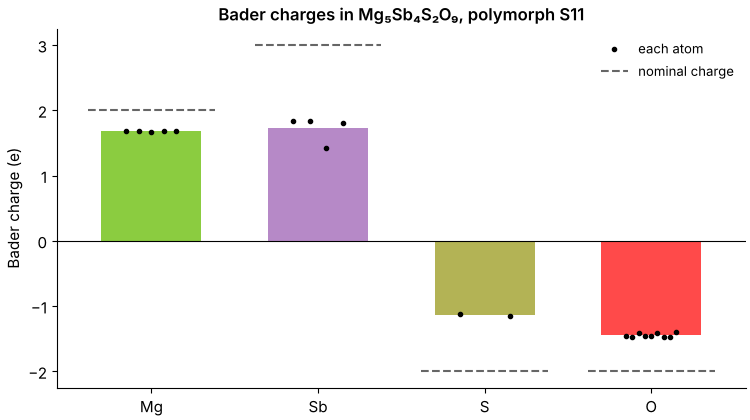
The Bader charge of each atom (dots) and each element's mean (bars), with the assumed nominal charges (dashed).

Neighbours are pairs with no third atom in the sphere that they span, and within 1.2 times either atom's nearest distance, with each distance scaled by the two covalent radii. A contact with under a fifth of the density of the densest one between the same elements is left out, as is one whose line dips twice. Along each pair's straight line the density of all electrons was interpolated, and its least value found. That lies close to the bond critical point of an unbent bond. It is low where closed shells touch, and higher where electrons are shared. Its place divides the distance into two radii.

| Pair | Distance (Å) | In the cell | Least density (e/Å³) | First radius (Å) | Second radius (Å) |
| --- | --- | --- | --- | --- | --- |
| Sb1–O6 | 1.940 | 1 | 0.918 | 0.99 | 0.95 |
| Sb1–O3 | 1.941 | 1 | 0.915 | 0.99 | 0.95 |
| Sb4–O5 | 1.964 | 1 | 0.873 | 1.02 | 0.94 |
| Sb2–O1 | 1.981 | 1 | 0.842 | 1.01 | 0.97 |
| Sb2–O8 | 1.985 | 1 | 0.831 | 1.01 | 0.97 |
| Sb4–O7 | 2.006 | 1 | 0.795 | 1.02 | 0.98 |
| Sb4–O2 | 2.007 | 1 | 0.790 | 1.02 | 0.98 |
| Sb3–O4 | 2.012 | 1 | 0.789 | 1.03 | 0.99 |
| Sb1–O9 | 2.113 | 1 | 0.624 | 1.06 | 1.06 |
| Sb2–O9 | 2.118 | 1 | 0.624 | 1.06 | 1.06 |
| Sb3–S2 | 2.442 | 1 | 0.574 | 1.17 | 1.27 |
| Sb3–S1 | 2.473 | 1 | 0.544 | 1.19 | 1.29 |
| Mg3–O7 | 1.949 | 1 | 0.388 | 0.86 | 1.09 |
| Mg3–O4 | 1.950 | 1 | 0.384 | 0.86 | 1.09 |
| Mg3–O5 | 1.967 | 1 | 0.366 | 0.87 | 1.10 |
| Mg5–O5 | 1.970 | 1 | 0.350 | 0.87 | 1.10 |
| Mg2–O3 | 1.987 | 1 | 0.341 | 0.87 | 1.11 |
| Mg4–O4 | 1.992 | 1 | 0.340 | 0.86 | 1.14 |
| Mg2–O6 | 1.994 | 1 | 0.334 | 0.86 | 1.14 |
| Mg4–O8 | 1.995 | 1 | 0.325 | 0.88 | 1.12 |
| Mg4–O2 | 2.018 | 1 | 0.312 | 0.87 | 1.15 |
| Mg2–O1 | 2.027 | 1 | 0.295 | 0.89 | 1.14 |
| Mg1–O7 | 2.038 | 1 | 0.296 | 0.88 | 1.16 |
| Mg5–O8 | 2.039 | 1 | 0.305 | 0.88 | 1.16 |
| Mg1–O4 | 2.046 | 1 | 0.295 | 0.88 | 1.17 |
| Mg4–O1 | 2.046 | 1 | 0.301 | 0.88 | 1.17 |
| Mg1–O8 | 2.048 | 1 | 0.296 | 0.88 | 1.17 |
| Mg5–O2 | 2.050 | 1 | 0.288 | 0.88 | 1.17 |
| Mg1–O3 | 2.058 | 1 | 0.278 | 0.88 | 1.17 |
| Mg5–O6 | 2.062 | 1 | 0.276 | 0.89 | 1.18 |
| Mg4–O9 | 2.116 | 1 | 0.246 | 0.91 | 1.21 |
| Mg5–O1 | 2.153 | 1 | 0.229 | 0.93 | 1.23 |
| Mg2–O2 | 2.166 | 1 | 0.227 | 0.93 | 1.23 |
| Mg1–O9 | 2.243 | 1 | 0.177 | 0.94 | 1.30 |
| Mg2–O7 | 2.298 | 1 | 0.164 | 0.97 | 1.33 |
| Mg2–O5 | 2.378 | 1 | 0.136 | 1.00 | 1.38 |
| Mg3–S1 | 2.528 | 1 | 0.197 | 0.96 | 1.57 |
| Mg1–S2 | 2.762 | 1 | 0.119 | 1.02 | 1.74 |
| Mg2–Sb4 | 2.881 | 1 | 0.115 | 1.07 | 1.82 |

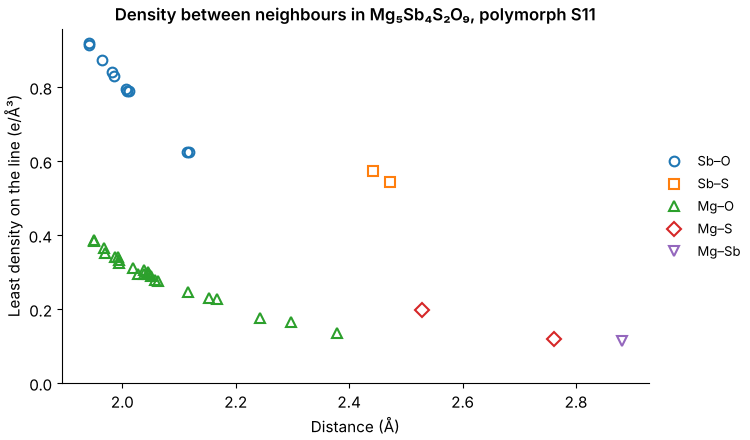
The least electron density on the straight line between each pair of neighbours, against their distance.

This is the density in e/Å³ along the densest contact of each pair of elements, against the share of the way from the first atom to the second.

| Share | Sb–O, 1.94 Å | Sb–S, 2.44 Å | Mg–O, 1.95 Å | Mg–S, 2.53 Å | Mg–Sb, 2.88 Å |
| --- | --- | --- | --- | --- | --- |
| 0.15 | 38.7 | 27.8 | 19.1 | 9.09 | 5.63 |
| 0.20 | 25.3 | 13.7 | 8.27 | 2.88 | 1.51 |
| 0.25 | 14 | 5.33 | 3.41 | 0.932 | 0.439 |
| 0.30 | 6.66 | 2.14 | 1.43 | 0.36 | 0.175 |
| 0.35 | 3.14 | 1.06 | 0.678 | 0.212 | 0.119 |
| 0.40 | 1.65 | 0.698 | 0.425 | 0.203 | 0.118 |
| 0.45 | 1.08 | 0.585 | 0.392 | 0.247 | 0.135 |
| 0.50 | 0.921 | 0.58 | 0.476 | 0.326 | 0.162 |
| 0.55 | 0.969 | 0.637 | 0.655 | 0.442 | 0.204 |
| 0.60 | 1.2 | 0.751 | 0.957 | 0.608 | 0.277 |
| 0.65 | 1.61 | 0.912 | 1.44 | 0.827 | 0.431 |
| 0.70 | 2.26 | 1.1 | 2.19 | 1.08 | 0.863 |
| 0.75 | 3.24 | 1.31 | 3.32 | 1.34 | 2.26 |
| 0.80 | 4.59 | 1.94 | 4.89 | 1.84 | 6.99 |
| 0.85 | 6.3 | 6.7 | 6.86 | 5.66 | 19.9 |

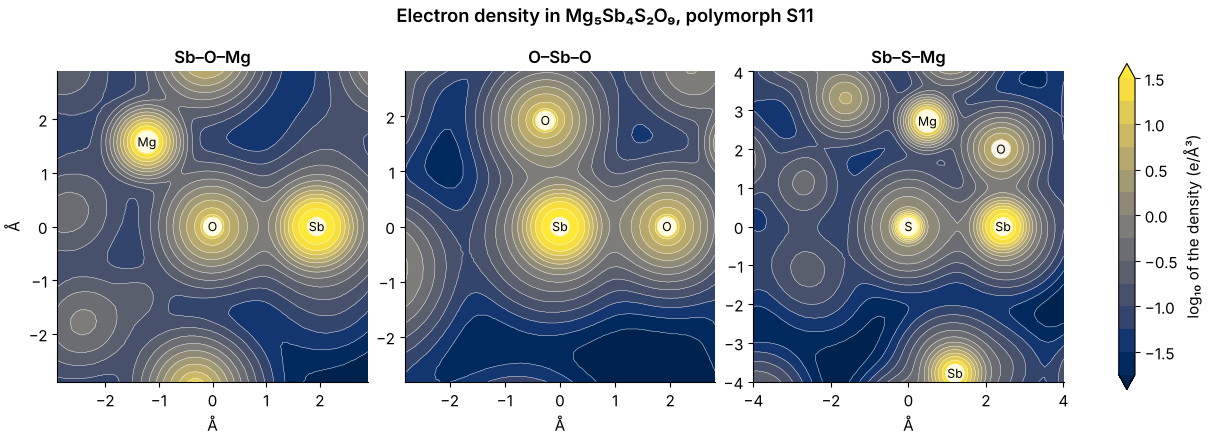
The density of all electrons in planes through Sb–O–Mg, O–Sb–O and Sb–S–Mg, with contours a quarter of a decade apart. Atoms within 0.35 Å of a plane are labelled.

The electron localisation function, ELF, is near 1 where electrons pair, 0.5 in a uniform gas, and near 0 between closed shells. It was found from the smooth valence orbitals on a grid of 32×48×50 points, so it is only qualitative near a nucleus, and means nothing inside the cores. These are its values along the same lines.

| Share | Sb–O | Sb–S | Mg–O | Mg–S | Mg–Sb |
| --- | --- | --- | --- | --- | --- |
| 0.25 | 0.04 | 0.15 | 0.13 | 0.16 | 0.02 |
| 0.30 | 0.10 | 0.29 | 0.26 | 0.39 | 0.04 |
| 0.35 | 0.20 | 0.37 | 0.45 | 0.60 | 0.06 |
| 0.40 | 0.28 | 0.41 | 0.61 | 0.74 | 0.07 |
| 0.45 | 0.33 | 0.47 | 0.70 | 0.81 | 0.09 |
| 0.50 | 0.39 | 0.60 | 0.77 | 0.85 | 0.10 |
| 0.55 | 0.51 | 0.73 | 0.82 | 0.88 | 0.12 |
| 0.60 | 0.66 | 0.79 | 0.85 | 0.89 | 0.14 |
| 0.65 | 0.77 | 0.81 | 0.87 | 0.89 | 0.19 |
| 0.70 | 0.80 | 0.80 | 0.87 | 0.88 | 0.25 |
| 0.75 | 0.77 | 0.72 | 0.84 | 0.84 | 0.21 |

| Pair | Mean ELF where the density is least |
| --- | --- |
| Sb–O | 0.38 |
| Sb–S | 0.54 |
| Mg–O | 0.57 |
| Mg–S | 0.55 |
| Mg–Sb | 0.07 |

Only the outer shell of Mg counts in this ELF, which raises it beside that element even where a bond is ionic. A high value there doesn't show covalent bonding.

Its maxima above 0.6 that lie over 0.45 Å from every nucleus mark bonding pairs, lone pairs, or the closed outer shell of an anion or a cation. One this close to a heavy atom can lie inside its core. In a void with almost no density the function is unreliable. Those over 0.5 Å beyond the nearest atom's covalent radius aren't listed. This is the highest beside each site.

| Nearest site | ELF | Fractional position | Distance (Å) | Next nearest | Its distance (Å) |
| --- | --- | --- | --- | --- | --- |
| S1 | 0.90 | 0.844 0.562 0.420 | 0.80 | Sb2 | 2.41 |
| S2 | 0.90 | 0.625 0.229 0.160 | 0.83 | Sb4 | 2.74 |
| Sb1 | 0.89 | 0.531 0.938 0.360 | 1.46 | S1 | 2.85 |
| Sb4 | 0.89 | 0.125 0.917 0.300 | 1.51 | O2 | 2.92 |
| O9 | 0.88 | 0.438 0.667 0.720 | 0.66 | Mg1 | 1.62 |
| O4 | 0.88 | 0.906 0.500 0.920 | 0.60 | Mg4 | 1.39 |
| O5 | 0.87 | 0.656 0.042 0.940 | 0.63 | Mg5 | 1.38 |
| O8 | 0.87 | 0.094 0.458 0.700 | 0.63 | Mg4 | 1.49 |
| O2 | 0.87 | 0.000 0.229 0.920 | 0.64 | Mg4 | 1.44 |
| O7 | 0.87 | 0.219 0.729 0.980 | 0.62 | Mg1 | 1.57 |
| O1 | 0.87 | 0.812 0.229 0.660 | 0.59 | Mg2 | 1.54 |
| Sb3 | 0.87 | 0.062 0.167 0.320 | 1.42 | Sb4 | 2.86 |
| O6 | 0.87 | 0.250 0.062 0.660 | 0.62 | Mg2 | 1.44 |
| O3 | 0.86 | 0.938 0.917 0.700 | 0.65 | Mg2 | 1.36 |
| Sb2 | 0.79 | 0.375 0.625 0.360 | 1.36 | S1 | 2.66 |

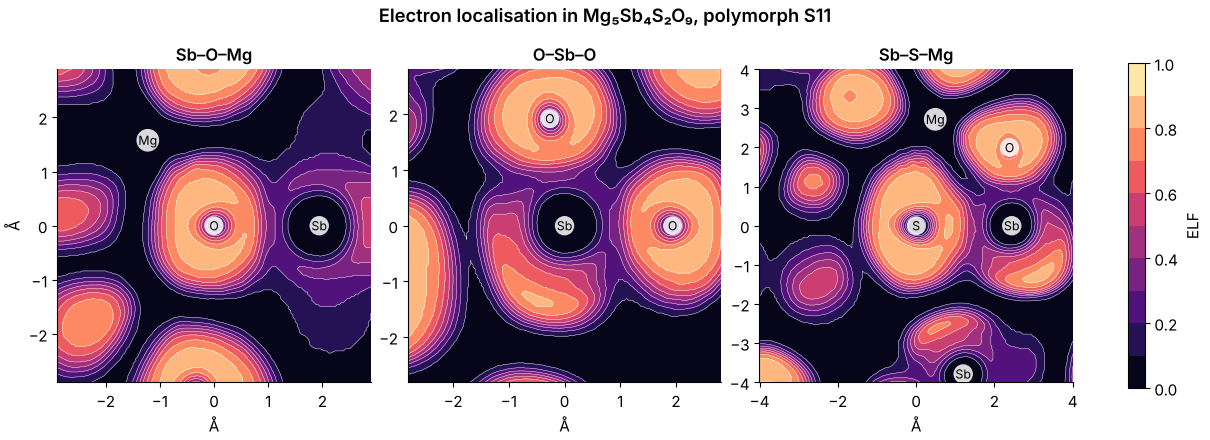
The electron localisation function of the valence electrons in planes through Sb–O–Mg, O–Sb–O and Sb–S–Mg. Atoms within 0.35 Å of a plane are labelled, and values inside their cores mean nothing. Any specks or ragged edges where the density is low are numerical noise.

VASP averages an electron's electrostatic energy in the smooth density over a small sphere round each nucleus. Between atoms of one element, a lower energy tends to bind the core electrons more tightly. It isn't a core level, which also feels exchange and correlation, and the true shape of the atom's own shells inside its sphere. So calculated core levels can split by more or less. These are VASP's values in eV, with the atoms in order of atomic number.

```
 average (electrostatic) potential at core
       1-119.8607       2-119.5818       3-119.6078       4-119.8770       5-119.7655
       6-119.5368       7-119.6909       8-119.5817       9-120.6590      10 -39.1787
      11 -39.1566      12 -39.3717      13 -39.0733      14 -38.9436      15-139.7131
      16-139.4554      17 -88.6227      18 -88.7493      19 -88.6102      20 -88.6123
```

| Site | Energy at the core (eV) | Below the element's mean (eV) | Madelung potential of the Bader charges (V) | Of the nominal charges (V) |
| --- | --- | --- | --- | --- |
| Mg1 | -39.179 | +0.03 | -21.65 | -29.42 |
| Mg2 | -39.157 | +0.01 | -21.53 | -28.79 |
| Mg3 | -39.372 | +0.23 | -19.32 | -25.69 |
| Mg4 | -39.073 | -0.07 | -22.01 | -29.66 |
| Mg5 | -38.944 | -0.20 | -21.64 | -29.14 |
| Sb1 | -88.623 | -0.03 | -18.22 | -28.14 |
| Sb2 | -88.749 | +0.10 | -18.13 | -28.39 |
| Sb3 | -88.610 | -0.04 | -12.90 | -24.38 |
| Sb4 | -88.612 | -0.04 | -17.21 | -26.94 |
| S1 | -139.713 | +0.13 | +11.09 | +20.16 |
| S2 | -139.455 | -0.13 | +9.45 | +16.98 |
| O1 | -119.861 | +0.07 | +15.74 | +20.09 |
| O2 | -119.582 | -0.21 | +15.88 | +20.72 |
| O3 | -119.608 | -0.19 | +14.82 | +19.89 |
| O4 | -119.877 | +0.08 | +15.85 | +20.69 |
| O5 | -119.766 | -0.03 | +16.16 | +20.69 |
| O6 | -119.537 | -0.26 | +14.83 | +20.04 |
| O7 | -119.691 | -0.10 | +16.18 | +20.32 |
| O8 | -119.582 | -0.21 | +15.73 | +19.52 |
| O9 | -120.659 | +0.86 | +14.83 | +20.39 |

The Madelung potentials are Ewald sums over point charges at the other nuclei. A higher one binds electrons more tightly, but it leaves out the atom's own charge and the shapes of its neighbours, so it need not follow small shifts. Their energy, E = ½ Σ qV, is -13.01 eV per atom with the Bader charges and -26.20 with the nominal ones.

## Thermal expansion and heat capacity of polymorph S11

The phonons here are calculated in the learned interatomic potential that was used for the structure search.

A harmonic crystal doesn't expand. A real one does because its frequencies change with strain, so that straining it can lower the phonons' free energy at the cost of some elastic energy. Two routes are taken. The first expands to first order about the static structure, which gives every direction. The second finds the least of the free energy over several volumes, which also gives the bulk modulus against temperature, but it keeps the static shape of the cell at each volume. Neither includes the change of frequency that the phonons' own amplitudes bring.

### Polymorph S11

The structure (P1, 20 atoms) was taken from DFT and relaxed again in the learned potential, since phonons need a structure at rest in the forces that are used. Its volume went from 15.720 to 15.777 Å³ per atom, a change of 0.4%, and the furthest that an atom moved within the cell was 0.041 Å. The conventional cell is then a = 5.361, b = 8.014 and c = 8.221 Å, with α = 71.6°, β = 87.5° and γ = 70.7°.

The force constants come from moving each of the 20 atoms of the primitive cell by ±0.02 Å along three axes, in a supercell of 2240 atoms. On a mesh of 12×8×8 wave vectors, which avoids Γ, the frequencies reach 23.06 THz and average 10.00 THz. The lowest is 0.14 THz, so none on this mesh is imaginary.

The softest interpolated modes were calculated again in supercells that hold their wave vectors, which are given in the conventional cell's reciprocal axes.

| q | Atoms in the supercell | Lowest mode as interpolated (THz) | Calculated directly (THz) |
| --- | --- | --- | --- |
| (0, 1/8, 0) | 160 | 0.08i | 0.31 |

The mesh's modes are spread as follows, per atom of the crystal. Each mode is divided among the elements by their shares of its kinetic energy.

| Frequency (THz) | All | O | Mg | S | Sb |
| --- | --- | --- | --- | --- | --- |
| 0.00 to 0.77 | 0.0066 | 0.0011 | 0.0010 | 0.0005 | 0.0040 |
| 0.77 to 1.54 | 0.0538 | 0.0077 | 0.0069 | 0.0053 | 0.0339 |
| 1.54 to 2.31 | 0.1241 | 0.0137 | 0.0140 | 0.0186 | 0.0777 |
| 2.31 to 3.08 | 0.1723 | 0.0202 | 0.0161 | 0.0215 | 0.1145 |
| 3.08 to 3.84 | 0.1862 | 0.0227 | 0.0154 | 0.0313 | 0.1168 |
| 3.84 to 4.61 | 0.1551 | 0.0218 | 0.0175 | 0.0274 | 0.0884 |
| 4.61 to 5.38 | 0.1036 | 0.0194 | 0.0246 | 0.0354 | 0.0242 |
| 5.38 to 6.15 | 0.1479 | 0.0540 | 0.0391 | 0.0323 | 0.0225 |
| 6.15 to 6.92 | 0.1363 | 0.0503 | 0.0564 | 0.0128 | 0.0169 |
| 6.92 to 7.69 | 0.1323 | 0.0454 | 0.0555 | 0.0199 | 0.0114 |
| 7.69 to 8.46 | 0.1358 | 0.0516 | 0.0625 | 0.0100 | 0.0118 |
| 8.46 to 9.23 | 0.1410 | 0.0595 | 0.0579 | 0.0148 | 0.0088 |
| 9.23 to 10.00 | 0.1514 | 0.0526 | 0.0576 | 0.0309 | 0.0103 |
| 10.00 to 10.76 | 0.1212 | 0.0451 | 0.0477 | 0.0209 | 0.0075 |
| 10.76 to 11.53 | 0.1206 | 0.0551 | 0.0486 | 0.0092 | 0.0076 |
| 11.53 to 12.30 | 0.1182 | 0.0653 | 0.0442 | 0.0027 | 0.0060 |
| 12.30 to 13.07 | 0.0895 | 0.0502 | 0.0336 | 0.0017 | 0.0039 |
| 13.07 to 13.84 | 0.1203 | 0.0753 | 0.0387 | 0.0012 | 0.0051 |
| 13.84 to 14.61 | 0.1185 | 0.0744 | 0.0392 | 0.0013 | 0.0037 |
| 14.61 to 15.38 | 0.0647 | 0.0453 | 0.0174 | 0.0005 | 0.0016 |
| 15.38 to 16.15 | 0.0622 | 0.0510 | 0.0093 | 0.0002 | 0.0017 |
| 16.15 to 16.92 | 0.0570 | 0.0430 | 0.0126 | 0.0003 | 0.0011 |
| 16.92 to 17.68 | 0.0427 | 0.0329 | 0.0084 | 0.0003 | 0.0011 |
| 17.68 to 18.45 | 0.1118 | 0.0944 | 0.0133 | 0.0008 | 0.0034 |
| 18.45 to 19.22 | 0.0277 | 0.0243 | 0.0023 | 0.0001 | 0.0011 |
| 19.22 to 19.99 | 0.0493 | 0.0445 | 0.0026 | 0.0001 | 0.0022 |
| 19.99 to 20.76 | 0.0625 | 0.0575 | 0.0014 | 0.0001 | 0.0036 |
| 20.76 to 21.53 | 0.0552 | 0.0507 | 0.0016 | 0.0001 | 0.0029 |
| 21.53 to 22.30 | 0.1060 | 0.0970 | 0.0038 | 0.0002 | 0.0050 |
| 22.30 to 23.07 | 0.0259 | 0.0238 | 0.0007 | 0.0000 | 0.0014 |

#### Heat capacity and entropy

With x = hν/kT, a mode adds k·x²eˣ/(eˣ − 1)² to the heat capacity, k[x/(eˣ − 1) − ln(1 − e⁻ˣ)] to the entropy, and hν/2 + kT ln(1 − e⁻ˣ) to the free energy. These are averaged over the mesh, and given per atom. The mean square frequency is 134.56 THz², which corresponds to a Debye temperature of (h/k)·√(5⟨ν²⟩/3) = 719 K.

| T (K) | Free energy (meV) | Energy (meV) | Entropy (k) | Cv (k) | Cv (J/(g K)) |
| --- | --- | --- | --- | --- | --- |
| 0 | 62.06 | 62.06 | 0.0000 | 0.0000 | 0.0000 |
| 30 | 62.01 | 62.21 | 0.0790 | 0.1850 | 0.0377 |
| 40 | 61.91 | 62.42 | 0.1492 | 0.3103 | 0.0632 |
| 50 | 61.75 | 62.75 | 0.2322 | 0.4385 | 0.0893 |
| 75 | 60.99 | 64.03 | 0.4697 | 0.7513 | 0.1530 |
| 100 | 59.71 | 65.97 | 0.7264 | 1.0431 | 0.2124 |
| 125 | 57.86 | 68.50 | 0.9880 | 1.3066 | 0.2660 |
| 150 | 55.45 | 71.57 | 1.2472 | 1.5382 | 0.3132 |
| 200 | 49.00 | 79.04 | 1.7432 | 1.9080 | 0.3885 |
| 250 | 40.49 | 87.87 | 2.1991 | 2.1729 | 0.4424 |
| 300 | 30.11 | 97.66 | 2.6129 | 2.3613 | 0.4808 |
| 350 | 18.03 | 108.14 | 2.9876 | 2.4965 | 0.5083 |
| 400 | 4.41 | 119.12 | 3.3277 | 2.5953 | 0.5284 |
| 450 | −10.60 | 130.47 | 3.6379 | 2.6689 | 0.5434 |
| 500 | −26.90 | 142.09 | 3.9221 | 2.7248 | 0.5548 |
| 600 | −62.92 | 165.93 | 4.4263 | 2.8021 | 0.5706 |
| 700 | −102.99 | 190.30 | 4.8622 | 2.8514 | 0.5806 |
| 800 | −146.57 | 215.03 | 5.2452 | 2.8846 | 0.5874 |
| 900 | −193.27 | 239.99 | 5.5864 | 2.9079 | 0.5921 |
| 1000 | −242.75 | 265.13 | 5.8937 | 2.9249 | 0.5956 |

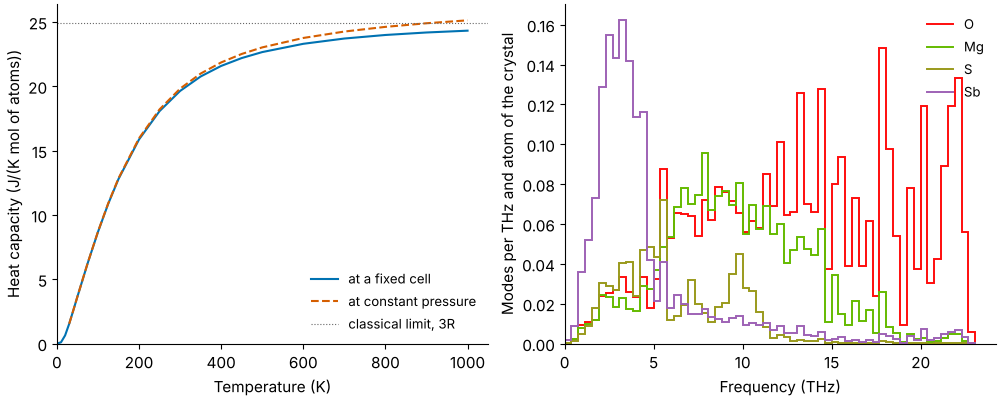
The lattice's heat capacity in S11 (left), and the density of the phonons from which it comes, divided among the elements by their shares of each mode's kinetic energy (right).

#### Stiffness

The cell was strained by ±0.6% in each of the six Voigt directions, with shears as engineering strains, and its atoms were relaxed each time. x, y and z are the Cartesian axes in which the conventional cell's unit vectors are a = (1.000, 0.000, 0.000), b = (0.331, 0.944, 0.000), c = (0.044, 0.319, 0.947). Stresses are in GPa, and positive in tension.

| Strain | xx | yy | zz | yz | xz | xy | Energy (meV/atom) | Largest shift (Å) |
| --- | --- | --- | --- | --- | --- | --- | --- | --- |
| +xx | 0.821 | 0.230 | 0.111 | 0.004 | 0.017 | 0.017 | 0.244 | 0.014 |
| −xx | −0.859 | −0.242 | −0.126 | −0.004 | −0.017 | −0.018 | 0.251 | 0.013 |
| +yy | 0.231 | 0.769 | 0.090 | 0.002 | −0.010 | 0.006 | 0.231 | 0.014 |
| −yy | −0.240 | −0.800 | −0.097 | −0.006 | 0.009 | −0.008 | 0.237 | 0.015 |
| +zz | 0.113 | 0.089 | 0.168 | 0.004 | −0.023 | −0.001 | 0.053 | 0.018 |
| −zz | −0.121 | −0.095 | −0.179 | −0.003 | 0.024 | 0.001 | 0.052 | 0.018 |
| +yz | 0.005 | 0.002 | 0.001 | 0.073 | −0.009 | −0.025 | 0.024 | 0.016 |
| −yz | −0.003 | −0.004 | −0.006 | −0.078 | 0.009 | 0.026 | 0.025 | 0.015 |
| +xz | 0.014 | −0.011 | −0.025 | −0.009 | 0.151 | 0.012 | 0.047 | 0.011 |
| −xz | −0.017 | 0.010 | 0.022 | 0.009 | −0.149 | −0.012 | 0.047 | 0.011 |
| +xy | 0.016 | 0.007 | −0.002 | −0.026 | 0.012 | 0.231 | 0.071 | 0.009 |
| −xy | −0.019 | −0.004 | 0.001 | 0.025 | −0.012 | −0.230 | 0.071 | 0.009 |

Each column of the stiffness is the difference between two such stresses over 0.012. So C₁₁ = (0.821 − (−0.859))/0.012 = 140.0 GPa. Making the matrix symmetric and giving it the relaxed structure's symmetry changes no entry by more than 0.2 GPa.

| C (GPa) | xx | yy | zz | yz | xz | xy |
| --- | --- | --- | --- | --- | --- | --- |
| xx | 140.0 | 39.3 | 19.6 | 0.7 | 2.7 | 2.9 |
| yy | 39.3 | 130.7 | 15.4 | 0.6 | −1.7 | 1.1 |
| zz | 19.6 | 15.4 | 28.9 | 0.6 | −3.9 | −0.2 |
| yz | 0.7 | 0.6 | 0.6 | 12.6 | −1.5 | −4.2 |
| xz | 2.7 | −1.7 | −3.9 | −1.5 | 25.0 | 2.0 |
| xy | 2.9 | 1.1 | −0.2 | −4.2 | 2.0 | 38.5 |

Its least eigenvalue is 11.8 GPa, so it resists every strain. Its inverse is the compliance S, and one over the sum of S's upper left nine entries is the static bulk modulus under even pressure, 26.7 GPa.

#### Grüneisen parameters

The force constants were calculated again in each of the twelve strained cells. A mode with eigenvector e and angular frequency ω then has γᵢ = −⟨e|∂D/∂εᵢ|e⟩/(2ω²) = −∂ln ω/∂εᵢ, where D is the dynamical matrix, and its volume parameter is the mean of γ along x, y and z. The optical modes at Γ are these. Modes within 0.005 THz share their mean. No separate long-range electric term is added to the phonons, so the splitting of longitudinal from transverse optical modes is missing at Γ and rough near it.

| Mode | THz | Mostly | γ xx | γ yy | γ zz | γ volume |
| --- | --- | --- | --- | --- | --- | --- |
| 4 | 2.01 | Sb 60% | 3.45 | −0.58 | 0.76 | 1.21 |
| 5 | 2.24 | Sb 60% | 1.90 | 2.15 | 0.50 | 1.51 |
| 6 | 2.36 | Sb 71% | 0.36 | 0.44 | 0.81 | 0.53 |
| 7 | 2.73 | Sb 69% | 1.24 | 0.09 | 1.03 | 0.79 |
| 8 | 3.11 | Sb 51% | 0.42 | 0.16 | 0.50 | 0.36 |
| 9 | 3.33 | Sb 70% | 2.31 | 2.42 | 1.75 | 2.16 |
| 10 | 3.57 | Sb 67% | 0.95 | 0.80 | 0.16 | 0.64 |
| 11 | 3.78 | Sb 47% | 0.75 | 1.03 | 0.44 | 0.74 |
| 12 | 4.05 | Sb 74% | 0.41 | 0.41 | 0.38 | 0.40 |
| 13 | 4.35 | Sb 52% | 0.47 | 0.21 | 0.20 | 0.29 |
| 14 | 4.63 | Sb 41% | 1.01 | 0.81 | 0.37 | 0.73 |
| 15 | 4.84 | S 35% | 2.69 | 1.62 | 2.10 | 2.14 |
| 16 | 5.12 | S 49% | 0.73 | 1.71 | 1.60 | 1.34 |
| 17 | 5.42 | Mg 34% | 0.60 | 0.14 | 0.16 | 0.30 |
| 18 | 5.63 | O 37% | 0.41 | 0.47 | 0.71 | 0.53 |
| 19 | 5.81 | O 45% | 0.53 | 0.01 | 0.18 | 0.24 |
| 20 | 6.30 | Mg 39% | 0.44 | 0.26 | 0.13 | 0.28 |
| 21 | 6.70 | Mg 53% | 1.13 | 1.41 | 0.01 | 0.85 |
| 22 | 6.78 | Mg 40% | 1.83 | 0.28 | 1.05 | 1.06 |
| 23 | 7.26 | O 55% | 0.32 | 0.38 | 0.13 | 0.28 |
| 24 | 7.34 | Mg 50% | 1.36 | 0.68 | 0.60 | 0.88 |
| 25 | 7.76 | Mg 56% | 1.53 | 0.32 | 0.35 | 0.73 |
| 26 | 8.10 | Mg 47% | 0.47 | 1.14 | 0.13 | 0.58 |
| 27 | 8.16 | O 38% | 0.70 | 0.19 | 0.45 | 0.45 |
| 28 | 8.61 | Mg 39% | 0.81 | 0.32 | 0.12 | 0.42 |
| 29 | 8.79 | O 60% | 1.62 | 0.48 | 0.48 | 0.86 |
| 30 | 9.07 | Mg 54% | 0.79 | 0.66 | 0.10 | 0.52 |
| 31 | 9.31 | Mg 40% | 0.27 | 0.42 | 0.09 | 0.26 |
| 32 | 9.45 | Mg 47% | 0.77 | 0.98 | 0.29 | 0.68 |
| 33 | 9.71 | S 62% | 0.24 | 0.34 | 0.23 | 0.27 |
| 34 | 10.26 | Mg 51% | 0.93 | 0.91 | 0.10 | 0.65 |
| 35 | 10.58 | Mg 52% | 0.84 | 1.53 | 0.19 | 0.85 |
| 36 | 10.87 | O 50% | 1.44 | 0.98 | 0.27 | 0.90 |
| 37 | 11.04 | Mg 49% | 0.79 | 1.07 | 0.28 | 0.71 |
| 38 | 11.42 | O 56% | 0.95 | 0.76 | −0.03 | 0.56 |
| 39 | 11.83 | O 48% | 1.35 | 0.68 | 0.06 | 0.70 |
| 40 | 12.12 | O 52% | 0.98 | 0.89 | 0.13 | 0.67 |
| 41 | 12.22 | O 59% | 1.02 | 0.89 | 0.10 | 0.67 |
| 42 | 13.04 | O 78% | 1.10 | 1.44 | 0.09 | 0.88 |
| 43 | 13.37 | O 60% | 0.97 | 1.43 | 0.08 | 0.83 |
| 44 | 13.38 | O 54% | 0.79 | 1.02 | 0.10 | 0.64 |
| 45 | 13.81 | O 71% | 1.17 | 1.15 | 0.17 | 0.83 |
| 46 | 13.83 | O 49% | 1.10 | 1.38 | 0.22 | 0.90 |
| 47 | 14.23 | O 69% | 0.99 | 1.21 | 0.28 | 0.83 |
| 48 | 15.11 | O 70% | 0.71 | 1.60 | 0.07 | 0.79 |
| 49 | 15.62 | O 83% | 1.15 | 1.62 | −0.04 | 0.91 |
| 50 | 15.83 | O 80% | 1.10 | 1.34 | 0.21 | 0.89 |
| 51 | 16.70 | O 73% | 1.51 | 0.98 | 0.21 | 0.90 |
| 52 | 17.77 | O 87% | 0.83 | 0.48 | 0.27 | 0.53 |
| 53 | 17.94 | O 78% | 0.93 | 1.09 | 0.19 | 0.74 |
| 54 | 18.31 | O 89% | 0.90 | 0.49 | 0.25 | 0.55 |
| 55 | 19.15 | O 93% | 0.71 | 0.73 | 0.07 | 0.51 |
| 56 | 20.14 | O 92% | 0.68 | 0.83 | 0.00 | 0.51 |
| 57 | 20.31 | O 92% | 0.72 | 0.78 | 0.03 | 0.51 |
| 58 | 21.12 | O 92% | 0.71 | 0.64 | 0.04 | 0.47 |
| 59 | 21.70 | O 93% | 0.74 | 0.61 | −0.14 | 0.40 |
| 60 | 22.47 | O 93% | 0.76 | 0.55 | 0.01 | 0.44 |

Over the whole mesh, with the branches numbered by frequency at each wave vector:

| Branch | Range (THz) | Mean γ | Its standard deviation | Heat capacity at 300 K (k) | Mostly |
| --- | --- | --- | --- | --- | --- |
| 1 | 0.14 to 2.02 | 1.82 | 1.32 | 0.996 | Sb 62% |
| 2 | 0.36 to 2.15 | 1.29 | 0.60 | 0.994 | Sb 63% |
| 3 | 0.58 to 2.33 | 1.28 | 0.66 | 0.992 | Sb 62% |
| 4 | 1.93 to 2.68 | 1.01 | 0.53 | 0.989 | Sb 65% |
| 5 | 2.09 to 2.79 | 1.24 | 0.52 | 0.987 | Sb 64% |
| 6 | 2.35 to 2.95 | 0.91 | 0.37 | 0.985 | Sb 68% |
| 7 | 2.64 to 3.17 | 0.81 | 0.24 | 0.982 | Sb 66% |
| 8 | 2.87 to 3.31 | 0.81 | 0.25 | 0.979 | Sb 62% |
| 9 | 3.20 to 3.39 | 0.90 | 0.34 | 0.977 | Sb 64% |
| 10 | 3.34 to 3.70 | 0.90 | 0.23 | 0.974 | Sb 62% |
| 11 | 3.58 to 3.96 | 0.92 | 0.21 | 0.970 | Sb 65% |
| 12 | 3.91 to 4.22 | 0.64 | 0.20 | 0.965 | Sb 63% |
| 13 | 4.13 to 4.40 | 0.67 | 0.20 | 0.962 | Sb 59% |
| 14 | 4.23 to 4.68 | 0.79 | 0.19 | 0.958 | Sb 47% |
| 15 | 4.57 to 4.94 | 0.77 | 0.36 | 0.953 | S 36% |
| 16 | 4.99 to 5.43 | 1.03 | 0.71 | 0.944 | S 33% |
| 17 | 5.33 to 5.63 | 1.13 | 0.81 | 0.938 | S 32% |
| 18 | 5.46 to 5.81 | 0.88 | 0.54 | 0.935 | O 40% |
| 19 | 5.80 to 6.21 | 0.33 | 0.11 | 0.926 | Mg 40% |
| 20 | 6.09 to 6.44 | 0.49 | 0.15 | 0.919 | Mg 40% |
| 21 | 6.44 to 6.78 | 0.72 | 0.18 | 0.913 | Mg 39% |
| 22 | 6.70 to 7.01 | 0.87 | 0.26 | 0.905 | Mg 44% |
| 23 | 6.99 to 7.30 | 0.80 | 0.27 | 0.899 | Mg 38% |
| 24 | 7.16 to 7.65 | 0.71 | 0.17 | 0.890 | Mg 43% |
| 25 | 7.57 to 7.78 | 0.61 | 0.12 | 0.883 | Mg 47% |
| 26 | 7.71 to 8.16 | 0.66 | 0.10 | 0.876 | Mg 50% |
| 27 | 8.03 to 8.45 | 0.56 | 0.18 | 0.865 | Mg 44% |
| 28 | 8.35 to 8.71 | 0.52 | 0.19 | 0.858 | O 46% |
| 29 | 8.63 to 9.10 | 0.72 | 0.19 | 0.849 | Mg 43% |
| 30 | 8.98 to 9.35 | 0.63 | 0.15 | 0.840 | Mg 42% |
| 31 | 9.16 to 9.55 | 0.64 | 0.23 | 0.832 | O 39% |
| 32 | 9.46 to 9.81 | 0.62 | 0.13 | 0.823 | Mg 35% |
| 33 | 9.70 to 10.07 | 0.63 | 0.10 | 0.815 | Mg 42% |
| 34 | 9.99 to 10.47 | 0.64 | 0.11 | 0.804 | Mg 37% |
| 35 | 10.21 to 10.81 | 0.65 | 0.09 | 0.794 | Mg 41% |
| 36 | 10.60 to 11.06 | 0.67 | 0.10 | 0.784 | Mg 40% |
| 37 | 10.96 to 11.47 | 0.58 | 0.11 | 0.771 | O 45% |
| 38 | 11.22 to 11.78 | 0.55 | 0.09 | 0.762 | O 52% |
| 39 | 11.51 to 12.12 | 0.67 | 0.12 | 0.749 | O 53% |
| 40 | 11.82 to 12.40 | 0.66 | 0.13 | 0.738 | O 58% |
| 41 | 12.22 to 12.63 | 0.86 | 0.16 | 0.728 | O 57% |
| 42 | 12.69 to 13.23 | 0.83 | 0.12 | 0.709 | O 57% |
| 43 | 13.10 to 13.44 | 0.75 | 0.10 | 0.698 | O 67% |
| 44 | 13.26 to 13.70 | 0.81 | 0.08 | 0.688 | O 61% |
| 45 | 13.71 to 14.18 | 0.80 | 0.08 | 0.672 | O 54% |
| 46 | 13.94 to 14.40 | 0.85 | 0.07 | 0.659 | O 65% |
| 47 | 14.23 to 14.71 | 0.78 | 0.09 | 0.649 | O 69% |
| 48 | 14.91 to 15.42 | 0.92 | 0.05 | 0.625 | O 69% |
| 49 | 15.52 to 15.96 | 0.85 | 0.04 | 0.607 | O 83% |
| 50 | 15.83 to 16.61 | 0.85 | 0.06 | 0.585 | O 76% |
| 51 | 16.62 to 17.36 | 0.78 | 0.09 | 0.561 | O 76% |
| 52 | 17.58 to 17.98 | 0.70 | 0.07 | 0.530 | O 79% |
| 53 | 17.81 to 18.40 | 0.56 | 0.08 | 0.521 | O 87% |
| 54 | 18.24 to 19.06 | 0.55 | 0.03 | 0.505 | O 88% |
| 55 | 19.17 to 19.82 | 0.50 | 0.02 | 0.470 | O 90% |
| 56 | 19.98 to 20.45 | 0.46 | 0.03 | 0.448 | O 92% |
| 57 | 20.33 to 21.52 | 0.46 | 0.02 | 0.422 | O 92% |
| 58 | 21.15 to 21.81 | 0.45 | 0.01 | 0.403 | O 92% |
| 59 | 21.70 to 22.29 | 0.44 | 0.02 | 0.391 | O 91% |
| 60 | 21.99 to 23.06 | 0.41 | 0.01 | 0.380 | O 92% |

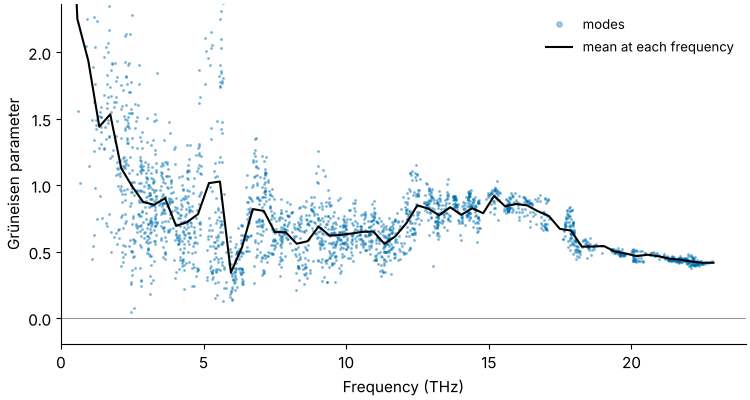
The volume Grüneisen parameters of 2,500 modes of S11 picked at random from the mesh, of which 18 lie outside the plot. A positive one softens as the crystal swells. Modes with a negative one hold 0.1% of the heat capacity at 300 K.

#### Expansion to first order

Warming at a fixed cell builds up a thermal pressure, positive in compression, whose slope with temperature is Σ c·γᵢ/V over the modes, where c is a mode's heat capacity. Letting the cell yield turns that into α = S·Σ c·γ/V. At 300 K, Cv = 2.3613 k per atom and V = 15.777 Å³ per atom, so Cv/V = 2.0664 MPa/K.

| Direction | γ, weighted by heat capacity | Thermal pressure's slope (MPa/K) | α (10⁻⁶/K) |
| --- | --- | --- | --- |
| xx | 1.015 | 2.098 | 8.77 |
| yy | 0.849 | 1.753 | 7.75 |
| zz | 0.490 | 1.013 | 26.49 |
| yz | 0.065 | 0.133 | 10.56 |
| xz | 0.104 | 0.215 | 12.83 |
| xy | 0.032 | 0.067 | 1.47 |

The first three add up to a volume coefficient of 43.0×10⁻⁶/K, and the shears are engineering strains. The tensor's principal values are 5.7, 7.5, 29.8×10⁻⁶/K. Zero-point motion alone swells the static cell by 0.76% in volume. The heat capacity at constant pressure adds T·V·α·C·α, which is 0.0216 k per atom at 300 K.

| T (K) | γ = αBV/Cv | α along a (10⁻⁶/K) | along b | along c | α volume | Volume over the static one (%) | Cp (J/(K mol of atoms)) |
| --- | --- | --- | --- | --- | --- | --- | --- |
| 30 | 1.398 | 0.25 | 0.59 | 10.00 | 8.47 | 0.771 | 1.539 |
| 40 | 1.191 | 0.63 | 1.02 | 13.62 | 12.10 | 0.781 | 2.582 |
| 50 | 1.074 | 1.02 | 1.39 | 16.56 | 15.42 | 0.795 | 3.650 |
| 75 | 0.904 | 2.05 | 2.19 | 21.59 | 22.24 | 0.842 | 6.258 |
| 100 | 0.800 | 3.15 | 3.00 | 24.44 | 27.32 | 0.904 | 8.696 |
| 125 | 0.729 | 4.23 | 3.88 | 26.07 | 31.17 | 0.978 | 10.900 |
| 150 | 0.679 | 5.20 | 4.76 | 27.02 | 34.18 | 1.060 | 12.842 |
| 200 | 0.615 | 6.80 | 6.31 | 27.90 | 38.43 | 1.242 | 15.955 |
| 250 | 0.579 | 7.95 | 7.48 | 28.20 | 41.18 | 1.441 | 18.201 |
| 300 | 0.556 | 8.77 | 8.32 | 28.29 | 43.01 | 1.652 | 19.813 |
| 350 | 0.542 | 9.36 | 8.93 | 28.29 | 44.26 | 1.870 | 20.983 |
| 400 | 0.531 | 9.79 | 9.38 | 28.28 | 45.15 | 2.094 | 21.851 |
| 450 | 0.524 | 10.12 | 9.71 | 28.25 | 45.80 | 2.322 | 22.508 |
| 500 | 0.519 | 10.36 | 9.96 | 28.22 | 46.29 | 2.552 | 23.019 |
| 600 | 0.512 | 10.70 | 10.31 | 28.18 | 46.95 | 3.018 | 23.752 |
| 700 | 0.507 | 10.91 | 10.53 | 28.14 | 47.37 | 3.490 | 24.251 |
| 800 | 0.505 | 11.06 | 10.68 | 28.12 | 47.64 | 3.965 | 24.615 |
| 900 | 0.503 | 11.16 | 10.78 | 28.10 | 47.84 | 4.443 | 24.895 |
| 1000 | 0.501 | 11.24 | 10.86 | 28.08 | 47.98 | 4.922 | 25.123 |

Under 30 K the mesh is too coarse for the few modes that count.

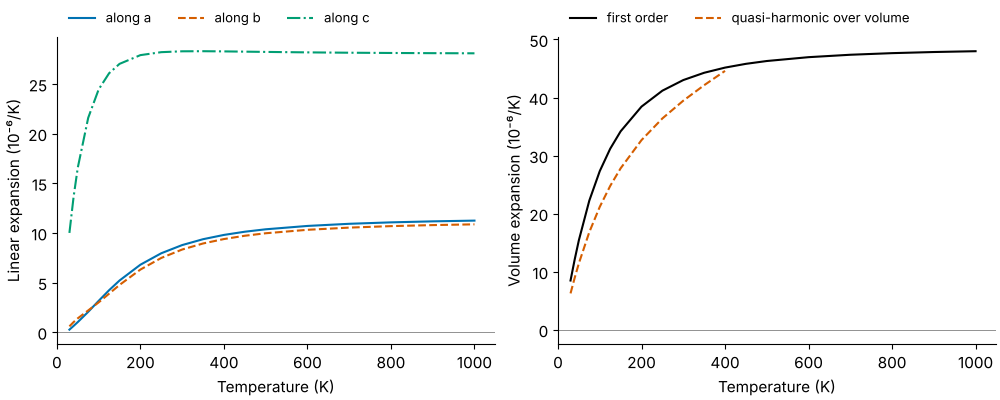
The coefficients of thermal expansion of S11, along the conventional cell's axes to first order (left) and of its volume (right). The quasi-harmonic curve ends where its least free energy leaves the volumes in the fit, or at 1,000 K.

#### The quasi-harmonic approximation over volume

At each of these volumes the cell's shape and the atoms were relaxed in the static potential, and the phonons were calculated again. Energies are in meV per atom, the static one being measured from the static minimum.

| Change (%) | Volume (Å³/atom) | Static energy | Static pressure (GPa) | Lowest mode (THz) | Mean (THz) | Phonons' free energy at 0 K | 300 K | 600 K | 900 K | In the fit |
| --- | --- | --- | --- | --- | --- | --- | --- | --- | --- | --- |
| −3.5 | 15.225 | 1.85 | 1.129 | 0.22 | 10.110 | 62.71 | 31.32 | −60.77 | −190.12 | yes |
| −2.0 | 15.461 | 0.58 | 0.603 | 0.20 | 10.065 | 62.44 | 30.84 | −61.62 | −191.36 | yes |
| −1.0 | 15.619 | 0.14 | 0.295 | 0.18 | 10.038 | 62.27 | 30.54 | −62.15 | −192.13 | yes |
| 0.0 | 15.777 | 0.00 | 0.000 | 0.15 | 10.005 | 62.06 | 30.11 | −62.92 | −193.27 | yes |
| 1.0 | 15.935 | 0.13 | −0.255 | 0.14 | 9.978 | 61.90 | 29.78 | −63.52 | −194.15 | yes |
| 2.0 | 16.092 | 0.50 | −0.489 | 0.11 | 9.952 | 61.74 | 29.46 | −64.09 | −194.98 | yes |
| 3.5 | 16.329 | 1.45 | −0.794 | 0.07i | 9.918 | 61.53 | 29.06 | −64.80 | −196.01 | no |
| 5.0 | 16.566 | 2.81 | −1.042 | 0.15i | 9.890 | 61.35 | 28.71 | −65.43 | −196.94 | no |
| 7.0 | 16.881 | 5.13 | −1.300 | 0.16i | 9.862 | 61.18 | 28.39 | −66.00 | −197.77 | no |
| 9.5 | 17.276 | 8.62 | −1.515 | 0.20i | 9.835 | 61.01 | 28.05 | −66.61 | −198.66 | no |

Modes that are imaginary or under 0.1 THz are left out of the sums, and take their entropy with them. So the fit uses the longest run of volumes round the static one in which a real lowest mode keeps a third of its frequency, the share that is left out changes by under 0.05%, the cell relaxed, and the results lie on smooth curves.

The static energy is fitted by a third-order Birch–Murnaghan curve, which gives the calculated pressures within 0.01 GPa, and the phonons' free energy by a parabola, which misses it at 300 K by at most 0.045 meV per atom. Their sum F is least at the equilibrium volume. There B = V·∂²F/∂V², α = (∂s/∂V)/B with s the entropy, and Cp = Cv + T·V·B·α².

| T (K) | Volume (Å³/atom) | B (GPa) | α volume (10⁻⁶/K) | The same to first order | Cp (J/(K mol of atoms)) |
| --- | --- | --- | --- | --- | --- |
| 0 | 15.8842 | 25.9 | 0.0 | 0.0 | 0.000 |
| 50 | 15.8883 | 25.8 | 11.4 | 15.4 | 3.662 |
| 75 | 15.8940 | 25.7 | 16.8 | 22.2 | 6.271 |
| 100 | 15.9016 | 25.5 | 21.2 | 27.3 | 8.707 |
| 125 | 15.9107 | 25.2 | 24.8 | 31.2 | 10.908 |
| 150 | 15.9211 | 25.0 | 27.8 | 34.2 | 12.845 |
| 200 | 15.9454 | 24.5 | 32.7 | 38.4 | 15.944 |
| 250 | 15.9729 | 23.9 | 36.4 | 41.2 | 18.173 |
| 300 | 16.0033 | 23.3 | 39.5 | 43.0 | 19.766 |
| 350 | 16.0361 | 22.7 | 42.1 | 44.3 | 20.920 |
| 400 | 16.0708 | 22.0 | 44.6 | 45.2 | 21.773 |

By 450 K the least free energy has left the volumes in the fit, and no value is given.

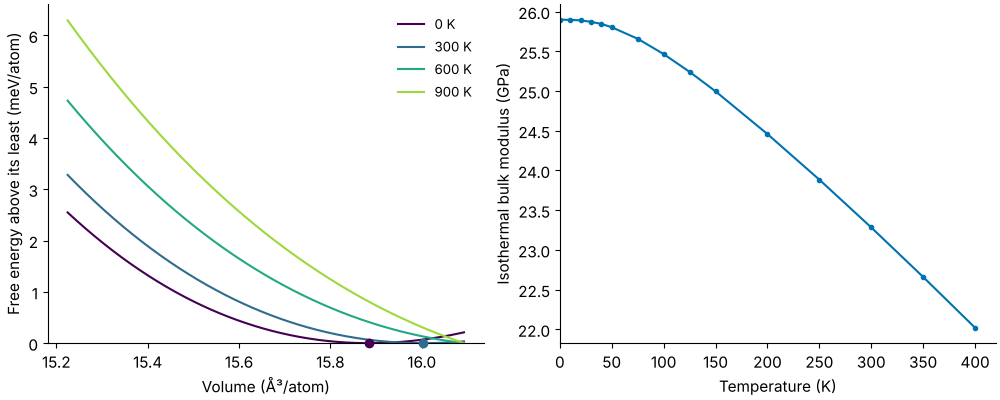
The fitted quasi-harmonic free energy of S11 against volume, each curve measured from its own lowest value, with a dot on each minimum that lies inside the range (left). The bulk modulus is the curvature at the minimum (right).

#### Error bars

The first-order calculation was repeated with a supercell of 1160 atoms, a mesh of 10×6×6 and strains of ±1.0%. Its lowest mode is 0.13 THz. At 300 K the two runs give the following.

| Run | α along a (10⁻⁶/K) | along b | along c | α volume | γ = αBV/Cv | Static B (GPa) | Cp (J/(K mol of atoms)) | Entropy (J/(K mol of atoms)) |
| --- | --- | --- | --- | --- | --- | --- | --- | --- |
| Main | 8.77 | 8.32 | 28.29 | 43.01 | 0.56 | 26.73 | 19.81 | 21.72 |
| Repeated | 8.41 | 7.82 | 21.68 | 36.85 | 0.49 | 27.48 | 19.77 | 21.73 |

The fit over volume was repeated without an outer volume.

| Fit | B (GPa) | α volume (10⁻⁶/K) |
| --- | --- | --- |
| All volumes | 23.28 | 39.45 |
| Without the smallest | 24.62 | 35.11 |

| Value | Source | Arithmetic | Change |
| --- | --- | --- | --- |
| Volume expansion, first order (10⁻⁶/K) | supercell, mesh and strain | 36.85 − 43.01 | −6.16 |
| Volume expansion, first order (10⁻⁶/K) | the two theories | 39.45 − 43.01 | −3.56 |
| Volume expansion, quasi-harmonic over volume (10⁻⁶/K) | the two theories | 43.01 − 39.45 | 3.56 |
| Volume expansion, quasi-harmonic over volume (10⁻⁶/K) | the fit's range | 35.11 − 39.45 | −4.34 |
| Grüneisen parameter, αBV/Cv | supercell, mesh and strain | 0.49 − 0.56 | −0.07 |
| Grüneisen parameter, αBV/Cv | the two theories | −3.56 × 0.0129, which is BV/Cv in 10⁶ K | −0.05 |
| Cp (J/(K mol of atoms)) | supercell, mesh and strain | 19.77 − 19.81 | −0.04 |
| Cp (J/(K mol of atoms)) | the expansion's bar | 2 × 7.11/43.01 × 0.18, which is Cp − Cv | 0.06 |
| Vibrational entropy (J/(K mol of atoms)) | supercell, mesh and strain | 21.73 − 21.72 | 0.01 |
| Static bulk modulus (GPa) | supercell, mesh and strain | 27.48 − 26.73 | 0.75 |
| Bulk modulus, quasi-harmonic over volume (GPa) | the fit's range | 24.62 − 23.28 | 1.34 |

A value's bar is the root of the sum of the squares of its changes, and at least one in the last place that is printed.

### The polymorph's values

| At 300 K | Value | Error bar | The bar covers |
| --- | --- | --- | --- |
| Volume expansion, first order (10⁻⁶/K) | 43.0 | ±7.1 | supercell, mesh and strain; the two theories |
| Volume expansion, quasi-harmonic over volume (10⁻⁶/K) | 39.5 | ±5.6 | the two theories; the fit's range |
| Grüneisen parameter, αBV/Cv | 0.56 | ±0.09 | supercell, mesh and strain; the two theories |
| Cp (J/(K mol of atoms)) | 19.81 | ±0.07 | supercell, mesh and strain; the expansion's bar |
| Vibrational entropy (J/(K mol of atoms)) | 21.72 | ±0.01 | supercell, mesh and strain |
| Static bulk modulus (GPa) | 26.7 | ±0.8 | supercell, mesh and strain |
| Bulk modulus, quasi-harmonic over volume (GPa) | 23.3 | ±1.3 | the fit's range |
| Cp (J/(g K)) | 0.485 | ±0.002 | supercell, mesh and strain; the expansion's bar |
| Debye temperature of the hot limit, from the mean square frequency (K) | 719 | not calculated | nothing |

The linear expansion of S11 at 300 K, to first order and in 10⁻⁶/K, is:

| Run | Along a | Along b | Along c | Least principal value | Middle | Greatest |
| --- | --- | --- | --- | --- | --- | --- |
| Main | 8.8 | 8.3 | 28.3 | 5.7 | 7.5 | 29.8 |
| Repeated with other settings | 8.4 | 7.8 | 21.7 | 6.6 | 8.0 | 22.2 |

No bar covers anharmonicity beyond the quasi-harmonic level or the functional's error. With the force constants interpolated between the supercell's own wave vectors, S11 has imaginary modes down to 0.08i THz, which are left out of any sum that meets them. At q = (0, 1/8, 0) in the conventional cell's reciprocal axes, interpolation gives 0.08i THz, and a supercell that holds that wave vector gives 0.31 THz. So that mode is an artefact of the interpolation. No separate long-range electric term is added to the phonons, so the splitting of longitudinal from transverse optical modes is missing at Γ and rough near it. Values above room temperature assume that the phase survives.

The route over volume fits a parabola to the phonons' free energy and entropy. On the same volumes, other polynomials give:

| T (K) | Fit | Volume expansion (10⁻⁶/K) | Bulk modulus (GPa) |
| --- | --- | --- | --- |
| 300 | Parabola, as above | 39.5 | 23.3 |
| 300 | Cubic | 28.3 | 29.1 |
| 300 | Quartic | 23.3 | 35.4 |
| 400 | Parabola, as above | 44.6 | 22.0 |
| 400 | Cubic | 26.9 | 30.9 |
| 400 | Quartic | 19.1 | 41.7 |

So these quasi-harmonic values hang on the fit's order, which no bar covers. The higher orders also follow the noise more, so they don't replace the parabola's.

## Inelastic neutron scattering of polymorph S11

The phonons here are calculated in the learned interatomic potential that was used for the structure search.

A neutron that creates a phonon loses that phonon's energy, so the scattering at each momentum transfer Q maps the spectrum. For one mode of angular frequency ω and eigenvector e, the strength is |Σ b·exp(−Q·U·Q/2)·(Q·e)/√m|²·(n + 1)·ħ/(2ω). Σ runs over the primitive cell's N atoms, b is the natural element's coherent scattering length in pymatgen's table, U the atom's mean square displacement, m its mass and n the mode's occupation. The dynamical matrix is taken at Q with the atoms' positions in its phases, so e already holds the phase factor through which the atoms interfere. S(Q, E) is the sum of the strengths in an energy bin, averaged over the directions of Q, and divided by N and by the bin's width. Modes under 0.1 THz are left out.

### Polymorph S11

The phonons are the learned potential's, from a supercell of 2240 atoms. In each of 40 shells of Q, 0.25 1/Å thick, 100 vectors were drawn at random. The table gives S(Q, E) in thousandths of fm² per meV and atom, averaged over ranges of Q in 1/Å. Empty rows are skipped. Below the optical modes the scattering comes from few of the vectors, and is the least sure. Warming fills the low modes, but its thermal factor also weakens every one-phonon line, so the warm spectrum can lie under the cold one at high energies.

| Energy (meV) | 20 K, Q 0 to 2 | 20 K, Q 2 to 4 | 20 K, Q 4 to 6 | 20 K, Q 6 to 8 | 20 K, Q 8 to 10 | 300 K, Q 2 to 10 |
| --- | --- | --- | --- | --- | --- | --- |
| 0.0 to 2.5 | 1.0 | 4.5 | 16.5 | 63.7 | 73.7 | 260.9 |
| 2.5 to 5.0 | 1.6 | 14.4 | 31.2 | 79.4 | 106.5 | 245.5 |
| 5.0 to 7.4 | 1.1 | 13.6 | 37.9 | 72.3 | 110.2 | 175.0 |
| 7.4 to 9.9 | 1.5 | 20.3 | 45.7 | 88.9 | 127.7 | 157.6 |
| 9.9 to 12.4 | 1.5 | 18.3 | 46.3 | 89.3 | 121.9 | 130.7 |
| 12.4 to 14.9 | 1.4 | 15.7 | 38.8 | 81.7 | 104.9 | 95.6 |
| 14.9 to 17.4 | 1.0 | 10.3 | 25.0 | 54.1 | 71.3 | 56.0 |
| 17.4 to 19.8 | 1.1 | 11.1 | 27.1 | 54.9 | 78.6 | 53.6 |
| 19.8 to 22.3 | 0.8 | 8.1 | 19.4 | 40.2 | 55.3 | 34.9 |
| 22.3 to 24.8 | 1.2 | 14.4 | 34.7 | 64.4 | 92.7 | 54.3 |
| 24.8 to 27.3 | 1.0 | 14.8 | 37.2 | 70.5 | 96.4 | 57.2 |
| 27.3 to 29.8 | 1.4 | 12.9 | 31.9 | 63.3 | 89.3 | 48.4 |
| 29.8 to 32.2 | 1.5 | 12.0 | 28.2 | 58.8 | 82.5 | 42.6 |
| 32.2 to 34.7 | 1.1 | 9.8 | 24.0 | 45.9 | 62.8 | 32.7 |
| 34.7 to 37.2 | 1.1 | 10.1 | 25.9 | 47.2 | 64.7 | 33.0 |
| 37.2 to 39.7 | 1.3 | 11.0 | 26.5 | 51.4 | 69.0 | 35.2 |
| 39.7 to 42.2 | 1.0 | 8.2 | 21.2 | 37.8 | 58.8 | 27.0 |
| 42.2 to 44.6 | 1.1 | 8.1 | 19.4 | 36.9 | 52.3 | 24.6 |
| 44.6 to 47.1 | 1.0 | 7.4 | 18.5 | 34.0 | 49.3 | 22.7 |
| 47.1 to 49.6 | 1.0 | 7.2 | 17.5 | 32.7 | 47.3 | 21.4 |
| 49.6 to 52.1 | 1.4 | 7.9 | 21.4 | 39.2 | 59.7 | 26.2 |
| 52.1 to 54.6 | 1.0 | 5.7 | 14.9 | 26.3 | 38.6 | 17.2 |
| 54.6 to 57.0 | 1.2 | 6.4 | 18.9 | 29.7 | 47.6 | 20.5 |
| 57.0 to 59.5 | 1.1 | 6.9 | 19.1 | 31.8 | 46.2 | 20.8 |
| 59.5 to 62.0 | 0.7 | 3.9 | 9.9 | 17.2 | 26.9 | 11.3 |
| 62.0 to 64.5 | 0.7 | 3.7 | 9.7 | 14.4 | 25.1 | 10.4 |
| 64.5 to 67.0 | 0.7 | 4.2 | 11.5 | 18.9 | 33.0 | 13.1 |
| 67.0 to 69.4 | 0.5 | 2.6 | 7.5 | 12.5 | 20.1 | 8.1 |
| 69.4 to 71.9 | 0.5 | 2.7 | 8.2 | 11.9 | 18.5 | 7.9 |
| 71.9 to 74.4 | 0.9 | 4.3 | 11.9 | 19.2 | 32.6 | 12.9 |
| 74.4 to 76.9 | 0.8 | 4.9 | 13.1 | 21.5 | 34.2 | 13.6 |
| 76.9 to 79.4 | 0.1 | 0.8 | 1.9 | 2.9 | 5.3 | 2.0 |
| 79.4 to 81.8 | 0.5 | 3.0 | 8.3 | 14.0 | 21.5 | 8.6 |
| 81.8 to 84.3 | 0.6 | 3.0 | 8.7 | 14.1 | 22.0 | 8.6 |
| 84.3 to 86.8 | 0.3 | 1.3 | 3.5 | 5.8 | 9.6 | 3.6 |
| 86.8 to 89.3 | 0.6 | 2.9 | 7.8 | 12.2 | 19.6 | 7.6 |
| 89.3 to 91.8 | 1.2 | 4.9 | 12.3 | 22.3 | 34.4 | 13.3 |
| 91.8 to 94.2 | 0.5 | 1.9 | 4.9 | 9.0 | 15.4 | 5.5 |
| 94.2 to 96.7 | 0.0 | 0.1 | 0.3 | 0.3 | 0.3 | 0.2 |

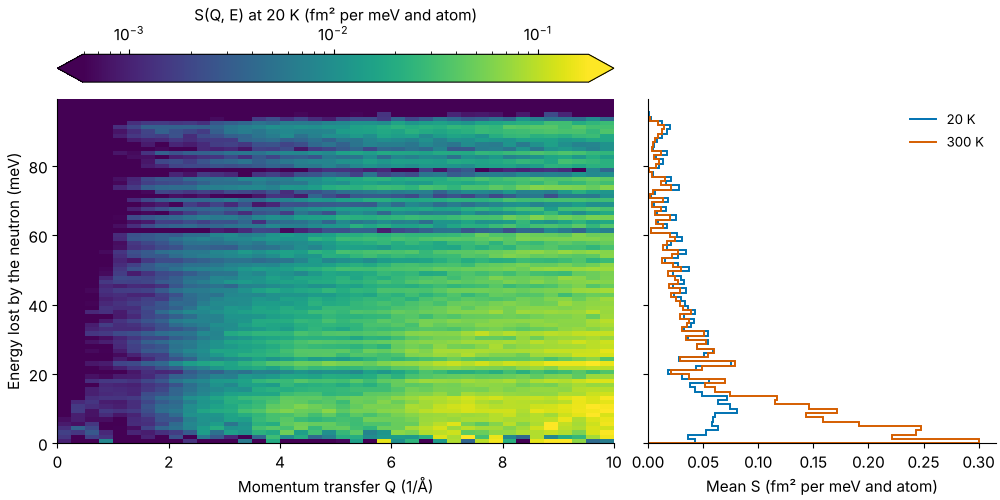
The coherent one-phonon scattering by a powder of S11 at 20 K (left, on a logarithmic scale), and its mean over Q from 2 to 10 1/Å at two temperatures (right). The speckle comes from sampling 100 vectors in each shell of Q.

These are the peaks of the mean spectrum at 20 K. A peak is a bin, 1.24 meV wide, that stands over three combined standard errors above the dip between it and any higher one. The search starts after the first bin that lies wholly above 0.1 THz, and at most the ten highest are listed.

| Energy (meV) | THz | S (fm² per meV and atom) | Standard error of S over ten batches of directions |
| --- | --- | --- | --- |
| 9.3 | 2.25 | 0.0803 | ±0.0016 |
| 13.0 | 3.15 | 0.0718 | ±0.0011 |
| 18.0 | 4.35 | 0.0549 | ±0.0012 |
| 22.9 | 5.55 | 0.0754 | ±0.0012 |
| 26.7 | 6.45 | 0.0586 | ±0.0011 |
| 29.1 | 7.05 | 0.0540 | ±0.0010 |
| 31.6 | 7.65 | 0.0541 | ±0.0011 |
| 35.3 | 8.55 | 0.0415 | ±0.0010 |
| 37.8 | 9.15 | 0.0428 | ±0.0008 |
| 50.2 | 12.14 | 0.0367 | ±0.0007 |

### Limits

The bars cover the sampling alone. Incoherent scattering, absorption, scattering by several phonons and the modes' widths are left out, as is which Q and E an instrument can reach. With the force constants interpolated between the supercell's own wave vectors, S11 has imaginary modes down to 0.08i THz, which are left out of any sum that meets them. At q = (0, 1/8, 0) in the conventional cell's reciprocal axes, interpolation gives 0.08i THz, and a supercell that holds that wave vector gives 0.31 THz. So that mode is an artefact of the interpolation. No separate long-range electric term is added to the phonons, so the splitting of longitudinal from transverse optical modes is missing at Γ and rough near it.

## Powder patterns and thermal motion of polymorph S11

DFT here is VASP in r²SCAN+rVV10.

The phonons here are calculated in the learned interatomic potential that was used for the structure search.

A powder pattern is how a laboratory would recognise the phase. The lines' places follow from the cell by Bragg's law, λ = 2d sin θ, and their strengths from the structure factor F = Σ f·exp(−2π² g·U·g)·exp(2πi g·r), summed over the atoms. Here g is the reciprocal vector of length 1/d, r an atom's place, U its tensor of mean square displacements, and f its scattering strength. For X-rays f starts at the atomic number and falls with sin θ/λ, and for neutrons it's a fixed length, which doesn't grow with the atomic number. Both come from standard tables for neutral, natural atoms. The wavelength is set to λ = 1.5406 Å (copper Kα₁) throughout.

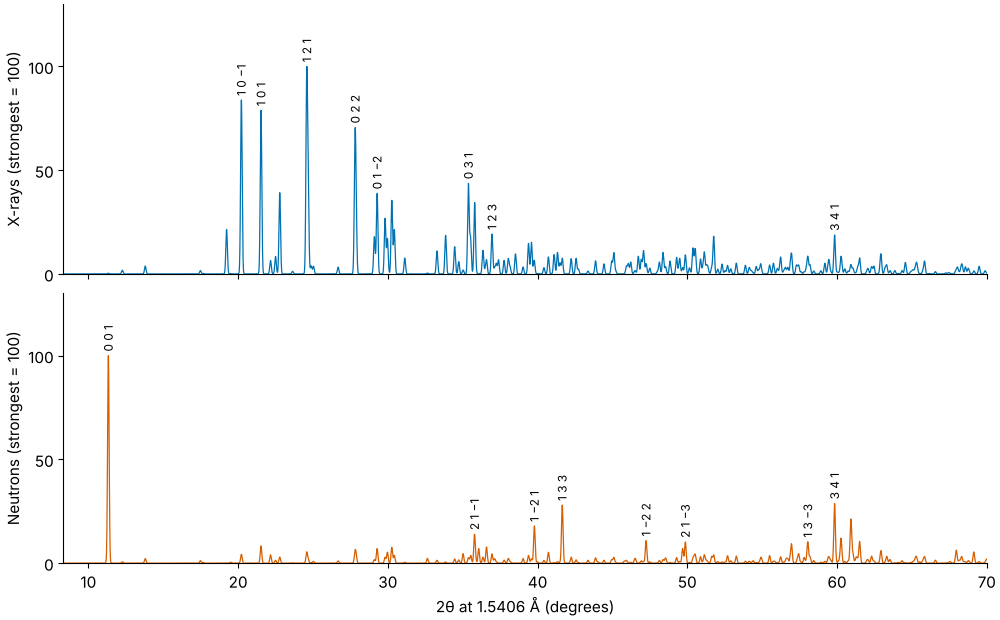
The calculated powder pattern of S11, for X-rays (top) and neutrons (bottom). Lines are given a full width of 0.12°, and some strong peaks are labelled, in the conventional cell of S11, by the reflection that adds the most at their top.

### Polymorph S11

DFT's static cell, in P1, has a = 5.362, b = 8.029 and c = 8.172 Å, with α = 71.7°, β = 87.7° and γ = 70.6°. The thermal strain comes from the learned potential's phonons in twelve strained cells. To first order it is the elastic compliance times Σ E·γ/V, where E is a mode's energy with its zero-point part, γ its Grüneisen tensor and V the volume. At 300 K that gives 0.45%, 0.44% and 0.82% along a, b and c. The cell then has a = 5.386, b = 8.065 and c = 8.239 Å, with α = 71.6°, β = 87.5° and γ = 70.6°, which is 1.7% larger in volume. The fractional coordinates are left as DFT's.

#### Thermal motion

An atom of mass m has U = Σ E·e·e*/(m·ω²), averaged over the mesh's wave vectors and summed over the branches, where E is a mode's energy with its zero-point part and e the atom's part of its eigenvector. These come from the learned potential's harmonic phonons, on a mesh of 12×8×8. A finite mesh misses a little of the longest waves' motion. At 300 K the distinct sites have the following, in Å², with B = 8π²U for the mean.

| Element and Wyckoff letter | x | y | z | Least U | Middle | Greatest | Mean U | B |
| --- | --- | --- | --- | --- | --- | --- | --- | --- |
| O a | 0.7178 | 0.2841 | 0.6760 | 0.0068 | 0.0072 | 0.0140 | 0.0093 | 0.74 |
| O a | 0.0971 | 0.1524 | 0.9419 | 0.0064 | 0.0071 | 0.0153 | 0.0096 | 0.76 |
| O a | 0.9362 | 0.8522 | 0.6690 | 0.0077 | 0.0084 | 0.0185 | 0.0115 | 0.91 |
| O a | 0.9242 | 0.5311 | 0.9749 | 0.0069 | 0.0078 | 0.0112 | 0.0086 | 0.68 |
| O a | 0.7386 | 0.9608 | 0.9713 | 0.0074 | 0.0087 | 0.0190 | 0.0117 | 0.92 |
| O a | 0.3691 | 0.0523 | 0.6644 | 0.0076 | 0.0094 | 0.0221 | 0.0130 | 1.03 |
| O a | 0.2659 | 0.7911 | 0.9775 | 0.0071 | 0.0072 | 0.0172 | 0.0105 | 0.83 |
| O a | 0.2135 | 0.4464 | 0.7158 | 0.0065 | 0.0070 | 0.0123 | 0.0086 | 0.68 |
| O a | 0.5437 | 0.6491 | 0.6767 | 0.0067 | 0.0080 | 0.0134 | 0.0094 | 0.74 |
| Mg a | 0.2078 | 0.6284 | 0.8453 | 0.0060 | 0.0081 | 0.0144 | 0.0095 | 0.75 |
| Mg a | 0.0207 | 0.0379 | 0.7496 | 0.0066 | 0.0083 | 0.0169 | 0.0106 | 0.83 |
| Mg a | 0.6441 | 0.7338 | 0.0240 | 0.0064 | 0.0090 | 0.0188 | 0.0114 | 0.90 |
| Mg a | 0.8742 | 0.4137 | 0.8027 | 0.0057 | 0.0062 | 0.0143 | 0.0087 | 0.69 |
| Mg a | 0.4411 | 0.1763 | 0.8351 | 0.0056 | 0.0076 | 0.0178 | 0.0103 | 0.82 |
| S a | 0.8798 | 0.5976 | 0.3223 | 0.0101 | 0.0113 | 0.0164 | 0.0126 | 0.99 |
| S a | 0.5170 | 0.3344 | 0.1155 | 0.0082 | 0.0171 | 0.0294 | 0.0182 | 1.44 |
| Sb a | 0.6083 | 0.9009 | 0.5412 | 0.0066 | 0.0077 | 0.0101 | 0.0081 | 0.64 |
| Sb a | 0.4419 | 0.5073 | 0.5249 | 0.0064 | 0.0092 | 0.0105 | 0.0087 | 0.69 |
| Sb a | 0.0756 | 0.3376 | 0.2043 | 0.0081 | 0.0090 | 0.0134 | 0.0102 | 0.80 |
| Sb a | 0.0357 | 0.9354 | 0.1208 | 0.0067 | 0.0086 | 0.0105 | 0.0086 | 0.68 |

| T (K) | Mean U of O | Mean U of Mg | Mean U of S | Mean U of Sb |
| --- | --- | --- | --- | --- |
| 0 | 0.0033 | 0.0029 | 0.0035 | 0.0014 |
| 100 | 0.0048 | 0.0045 | 0.0061 | 0.0032 |
| 200 | 0.0074 | 0.0071 | 0.0106 | 0.0060 |
| 300 | 0.0102 | 0.0101 | 0.0154 | 0.0089 |
| 400 | 0.0132 | 0.0132 | 0.0203 | 0.0118 |
| 600 | 0.0194 | 0.0194 | 0.0302 | 0.0176 |
| 900 | 0.0287 | 0.0289 | 0.0451 | 0.0264 |

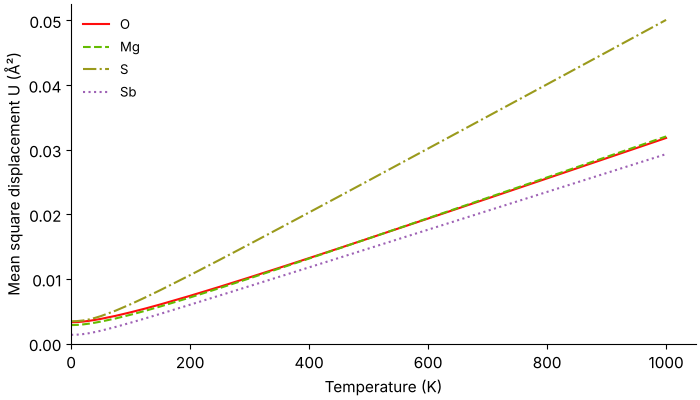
The harmonic mean square displacement along one direction in S11, averaged over directions and over each element's atoms. What remains at 0 K is zero-point motion.

#### The strongest X-ray line, worked through

For 1 0 −1, d = 4.3888 Å, so 2θ = 20.22° and sin θ/λ = 0.1139 per Å. Each element's sum is over its atoms in the calculated cell of 20, and holds their phases and thermal factors.

| Element | f (electrons) | Sum, real part | Imaginary part |
| --- | --- | --- | --- |
| O | 7.05 | 1.612 | 0.059 |
| Mg | 10.18 | −1.382 | 0.874 |
| S | 13.74 | −1.727 | 0.222 |
| Sb | 46.37 | 3.299 | −1.309 |

Adding f times each sum gives |F| = 135.5 electrons. The line's strength is |F|² times the number of equivalent reflections, 2, times the Lorentz and polarisation factor (1 + cos²2θ)/(sin²θ·cos θ) = 62.0. Neutrons have the same form without the factor 1 + cos²2θ.

#### Lines

From 2θ = 3.1° to 70°, 213 distinct reflections reach 1% of the strongest for X-rays or for neutrons. These are the 150 strongest. Reflections that overlap are listed apart.

| h k l | d (Å) | 2θ (°) | Equivalents | X-ray F (electrons) | X-ray strength (strongest = 100) | Neutron F (fm) | Neutron strength (strongest = 100) |
| --- | --- | --- | --- | --- | --- | --- | --- |
| 0 0 1 | 7.8011 | 11.33 | 2 | 4.8 | 0.4 | 42.5 | 100.0 |
| 0 1 1 | 6.4120 | 13.80 | 2 | 19.5 | 4.5 | 7.6 | 2.2 |
| 0 1 −1 | 4.6117 | 19.23 | 2 | 64.9 | 25.5 | 2.0 | 0.1 |
| 1 0 −1 | 4.3888 | 20.22 | 2 | 135.5 | 100.0 | 15.5 | 4.2 |
| 1 0 1 | 4.1242 | 21.53 | 2 | 140.1 | 93.9 | 23.0 | 8.3 |
| 0 1 2 | 4.0073 | 22.16 | 2 | 41.5 | 7.7 | 16.5 | 4.0 |
| 1 1 −1 | 3.9485 | 22.50 | 2 | 48.1 | 10.1 | 9.8 | 1.4 |
| 0 0 2 | 3.9005 | 22.78 | 2 | 104.7 | 46.6 | 14.5 | 2.9 |
| 1 2 1 | 3.6197 | 24.57 | 2 | 156.2 | 88.6 | 19.0 | 4.4 |
| 1 −1 0 | 3.6149 | 24.61 | 2 | 82.8 | 24.8 | 8.6 | 0.9 |
| 0 2 0 | 3.6048 | 24.68 | 2 | 116.4 | 48.7 | 11.9 | 1.7 |
| −1 1 1 | 3.5766 | 24.87 | 2 | 36.1 | 4.6 | 4.9 | 0.3 |
| 1 2 0 | 3.5545 | 25.03 | 2 | 35.4 | 4.4 | 8.7 | 0.9 |
| 1 1 2 | 3.3388 | 26.68 | 2 | 35.9 | 3.9 | 10.1 | 1.1 |
| 0 2 2 | 3.2060 | 27.80 | 2 | 156.2 | 68.2 | 22.5 | 4.9 |
| 1 0 −2 | 3.1980 | 27.88 | 2 | 110.6 | 34.0 | 19.1 | 3.5 |
| 1 2 2 | 3.0662 | 29.10 | 2 | 91.7 | 21.3 | 13.9 | 1.7 |
| 0 1 −2 | 3.0477 | 29.28 | 2 | 109.3 | 29.9 | 27.3 | 6.5 |
| 1 −1 1 | 3.0465 | 29.29 | 2 | 81.3 | 16.5 | 7.9 | 0.5 |
| 1 0 2 | 2.9944 | 29.81 | 2 | 114.9 | 31.8 | 18.4 | 2.8 |
| −1 1 2 | 2.9790 | 29.97 | 2 | 91.9 | 20.1 | 25.1 | 5.3 |
| 1 2 −1 | 2.9509 | 30.26 | 2 | 134.4 | 42.2 | 30.3 | 7.5 |
| 0 2 −1 | 2.9351 | 30.43 | 2 | 104.7 | 25.3 | 21.4 | 3.7 |
| 1 1 −2 | 2.8707 | 31.13 | 2 | 64.4 | 9.1 | 7.6 | 0.4 |
| 2 1 0 | 2.6899 | 33.28 | 2 | 83.3 | 13.2 | 14.1 | 1.4 |
| 1 3 1 | 2.6462 | 33.85 | 2 | 38.7 | 2.7 | 8.5 | 0.5 |
| −1 2 1 | 2.6453 | 33.86 | 2 | 103.2 | 19.5 | 3.3 | 0.1 |
| 0 0 3 | 2.6004 | 34.46 | 2 | 94.3 | 15.7 | 17.7 | 2.0 |
| 2 1 1 | 2.5806 | 34.74 | 2 | 64.0 | 7.1 | 15.7 | 1.6 |
| 1 −2 0 | 2.5599 | 35.03 | 2 | 36.2 | 2.2 | 27.1 | 4.6 |
| 0 3 1 | 2.5356 | 35.37 | 2 | 131.7 | 28.8 | 16.7 | 1.7 |
| 2 0 0 | 2.5343 | 35.39 | 2 | 118.8 | 23.5 | 12.4 | 0.9 |
| 0 2 3 | 2.5257 | 35.51 | 2 | 100.0 | 16.5 | 11.6 | 0.8 |
| 1 3 0 | 2.5239 | 35.54 | 2 | 51.8 | 4.4 | 22.1 | 3.0 |
| 2 1 −1 | 2.5070 | 35.79 | 2 | 45.7 | 3.4 | 45.1 | 12.2 |
| 2 2 0 | 2.5063 | 35.80 | 2 | 151.2 | 37.1 | 16.4 | 1.6 |
| 1 3 2 | 2.4884 | 36.06 | 2 | 7.8 | 0.1 | 34.6 | 7.0 |
| 1 1 3 | 2.4696 | 36.35 | 2 | 92.9 | 13.5 | 22.2 | 2.9 |
| −1 2 2 | 2.4539 | 36.59 | 2 | 71.1 | 7.8 | 36.8 | 7.8 |
| 1 2 3 | 2.4306 | 36.95 | 2 | 123.1 | 22.9 | 28.0 | 4.4 |
| 0 3 2 | 2.4198 | 37.12 | 2 | 47.7 | 3.4 | 19.5 | 2.1 |
| 1 −1 2 | 2.4124 | 37.24 | 2 | 62.5 | 5.8 | 9.1 | 0.5 |
| 0 3 0 | 2.4032 | 37.39 | 2 | 74.2 | 8.1 | 4.7 | 0.1 |
| 1 0 −3 | 2.3803 | 37.76 | 2 | 73.5 | 7.8 | 16.4 | 1.5 |
| 2 0 1 | 2.3636 | 38.04 | 2 | 77.9 | 8.6 | 20.3 | 2.2 |
| −1 1 3 | 2.3567 | 38.16 | 2 | 53.2 | 4.0 | 12.0 | 0.8 |
| 1 2 −2 | 2.3351 | 38.52 | 2 | 91.4 | 11.5 | 3.5 | 0.1 |
| 0 2 −2 | 2.3059 | 39.03 | 2 | 54.5 | 4.0 | 20.8 | 2.2 |
| 2 2 −1 | 2.2855 | 39.39 | 2 | 115.6 | 17.6 | 27.3 | 3.7 |
| 2 2 2 | 2.2746 | 39.59 | 2 | 118.2 | 18.2 | 20.3 | 2.0 |
| 2 1 2 | 2.2646 | 39.77 | 2 | 70.9 | 6.5 | 30.5 | 4.6 |
| 1 −2 1 | 2.2636 | 39.79 | 2 | 34.1 | 1.5 | 52.4 | 13.6 |
| 0 1 −3 | 2.2295 | 40.42 | 2 | 54.1 | 3.6 | 16.4 | 1.3 |
| 1 3 −1 | 2.2139 | 40.72 | 2 | 89.4 | 9.8 | 33.2 | 5.2 |
| 2 0 −2 | 2.1944 | 41.10 | 2 | 93.0 | 10.3 | 7.1 | 0.2 |
| −2 1 1 | 2.1829 | 41.33 | 2 | 102.4 | 12.4 | 12.5 | 0.7 |
| 1 1 −3 | 2.1749 | 41.49 | 2 | 59.4 | 4.1 | 8.4 | 0.3 |
| 2 1 −2 | 2.1674 | 41.64 | 2 | 42.1 | 2.1 | 52.7 | 12.6 |
| 1 3 3 | 2.1665 | 41.65 | 2 | 77.8 | 7.0 | 58.9 | 15.8 |
| 2 3 0 | 2.1385 | 42.22 | 2 | 47.8 | 2.6 | 11.6 | 0.6 |
| 0 3 3 | 2.1373 | 42.25 | 2 | 75.7 | 6.4 | 23.0 | 2.3 |
| −1 2 3 | 2.1219 | 42.57 | 2 | 90.1 | 9.0 | 19.0 | 1.6 |
| 0 3 −1 | 2.1147 | 42.72 | 2 | 50.4 | 2.8 | 8.1 | 0.3 |
| 2 0 2 | 2.0621 | 43.87 | 2 | 85.6 | 7.6 | 24.8 | 2.6 |
| −2 1 2 | 2.0373 | 44.43 | 2 | 76.0 | 5.8 | 18.6 | 1.4 |
| 2 −1 1 | 2.0149 | 44.95 | 2 | 75.0 | 5.5 | 19.9 | 1.6 |
| 1 4 1 | 2.0090 | 45.09 | 2 | 111.4 | 12.0 | 26.5 | 2.8 |
| 2 2 −2 | 1.9743 | 45.93 | 2 | 68.8 | 4.4 | 18.8 | 1.4 |
| −1 3 2 | 1.9690 | 46.06 | 2 | 79.6 | 5.9 | 5.2 | 0.1 |
| 2 2 3 | 1.9626 | 46.22 | 2 | 86.3 | 6.8 | 10.7 | 0.4 |
| 1 2 4 | 1.9425 | 46.73 | 2 | 106.7 | 10.2 | 3.4 | 0.0 |
| 1 −3 0 | 1.9347 | 46.93 | 2 | 96.7 | 8.3 | 17.2 | 1.1 |
| 1 −1 3 | 1.9289 | 47.08 | 2 | 122.9 | 13.3 | 13.8 | 0.7 |
| 1 −2 2 | 1.9224 | 47.24 | 2 | 77.8 | 5.3 | 54.3 | 10.8 |
| 1 4 0 | 1.9129 | 47.49 | 2 | 60.9 | 3.2 | 12.9 | 0.6 |
| −1 1 4 | 1.8888 | 48.14 | 2 | 89.9 | 6.8 | 19.2 | 1.3 |
| 0 4 2 | 1.8806 | 48.36 | 2 | 70.9 | 4.2 | 8.3 | 0.2 |
| 2 0 −3 | 1.8799 | 48.38 | 2 | 99.8 | 8.2 | 20.1 | 1.4 |
| 1 2 −3 | 1.8738 | 48.55 | 2 | 68.5 | 3.8 | 24.4 | 2.1 |
| 1 0 −4 | 1.8631 | 48.84 | 2 | 95.8 | 7.4 | 9.1 | 0.3 |
| 0 2 −3 | 1.8476 | 49.28 | 2 | 66.6 | 3.5 | 11.6 | 0.5 |
| −2 2 1 | 1.8475 | 49.28 | 2 | 86.8 | 6.0 | 25.7 | 2.2 |
| 1 4 3 | 1.8402 | 49.49 | 2 | 103.4 | 8.4 | 15.2 | 0.8 |
| 1 3 4 | 1.8335 | 49.69 | 2 | 68.3 | 3.6 | 45.7 | 7.0 |
| 2 1 −3 | 1.8272 | 49.87 | 2 | 117.7 | 10.7 | 53.9 | 9.7 |
| −1 3 3 | 1.8179 | 50.14 | 2 | 68.1 | 3.5 | 9.9 | 0.3 |
| 2 4 2 | 1.8098 | 50.38 | 2 | 131.3 | 13.0 | 25.1 | 2.1 |
| 0 3 −2 | 1.8049 | 50.53 | 2 | 136.3 | 13.9 | 33.7 | 3.7 |
| −1 2 4 | 1.7932 | 50.88 | 2 | 107.7 | 8.6 | 31.1 | 3.1 |
| −2 2 2 | 1.7883 | 51.03 | 2 | 67.0 | 3.3 | 10.6 | 0.4 |
| 2 −1 2 | 1.7850 | 51.13 | 2 | 124.3 | 11.3 | 33.4 | 3.6 |
| 1 0 4 | 1.7801 | 51.28 | 2 | 75.7 | 4.2 | 20.0 | 1.3 |
| 2 4 0 | 1.7772 | 51.37 | 2 | 65.1 | 3.1 | 6.6 | 0.1 |
| 0 4 3 | 1.7691 | 51.62 | 2 | 70.9 | 3.6 | 31.7 | 3.2 |
| 1 −3 1 | 1.7648 | 51.76 | 2 | 139.7 | 13.8 | 30.0 | 2.8 |
| 3 2 1 | 1.7647 | 51.76 | 2 | 104.4 | 7.7 | 18.5 | 1.1 |
| 2 0 3 | 1.7562 | 52.03 | 2 | 62.2 | 2.7 | 15.7 | 0.8 |
| 0 1 −4 | 1.7473 | 52.32 | 2 | 90.5 | 5.7 | 13.8 | 0.6 |
| 3 1 −1 | 1.7357 | 52.69 | 2 | 68.1 | 3.2 | 29.9 | 2.7 |
| 1 1 −4 | 1.7294 | 52.90 | 2 | 66.1 | 2.9 | 19.3 | 1.1 |
| 2 3 −2 | 1.7182 | 53.27 | 2 | 96.8 | 6.2 | 33.6 | 3.4 |
| 3 2 −1 | 1.7003 | 53.88 | 2 | 87.8 | 5.0 | 17.8 | 0.9 |
| 2 4 3 | 1.6929 | 54.13 | 2 | 75.4 | 3.6 | 17.8 | 0.9 |
| 2 2 −3 | 1.6795 | 54.60 | 2 | 82.8 | 4.3 | 9.2 | 0.2 |
| 3 2 2 | 1.6712 | 54.89 | 2 | 91.6 | 5.2 | 22.5 | 1.4 |
| −2 2 3 | 1.6546 | 55.49 | 2 | 92.2 | 5.1 | 36.1 | 3.7 |
| 1 4 4 | 1.6476 | 55.75 | 2 | 101.7 | 6.2 | 18.0 | 0.9 |
| 2 4 −1 | 1.6406 | 56.01 | 2 | 72.5 | 3.1 | 6.8 | 0.1 |
| 0 2 5 | 1.6346 | 56.23 | 2 | 126.0 | 9.3 | 33.2 | 3.0 |
| 3 1 2 | 1.6262 | 56.55 | 2 | 74.3 | 3.2 | 10.6 | 0.3 |
| −1 3 4 | 1.6219 | 56.71 | 2 | 79.7 | 3.7 | 26.7 | 1.9 |
| 3 1 −2 | 1.6174 | 56.88 | 2 | 90.7 | 4.7 | 32.1 | 2.8 |
| 2 1 4 | 1.6154 | 56.96 | 2 | 134.8 | 10.4 | 56.0 | 8.4 |
| 1 5 2 | 1.6071 | 57.28 | 2 | 90.2 | 4.6 | 6.5 | 0.1 |
| 0 4 4 | 1.6030 | 57.44 | 2 | 87.3 | 4.3 | 38.7 | 4.0 |
| 1 2 5 | 1.5938 | 57.80 | 2 | 46.8 | 1.2 | 32.2 | 2.7 |
| 3 0 −2 | 1.5903 | 57.94 | 2 | 73.0 | 2.9 | 20.0 | 1.0 |
| 1 3 −3 | 1.5877 | 58.05 | 2 | 133.5 | 9.7 | 62.2 | 10.1 |
| 1 −1 4 | 1.5839 | 58.20 | 2 | 71.9 | 2.8 | 29.2 | 2.2 |
| 0 0 5 | 1.5602 | 59.17 | 2 | 73.6 | 2.8 | 10.2 | 0.3 |
| 1 1 5 | 1.5597 | 59.19 | 2 | 81.5 | 3.5 | 15.8 | 0.6 |
| 0 3 5 | 1.5547 | 59.40 | 2 | 81.2 | 3.4 | 26.2 | 1.7 |
| −2 3 1 | 1.5532 | 59.47 | 2 | 101.7 | 5.4 | 17.4 | 0.8 |
| 3 4 1 | 1.5447 | 59.83 | 2 | 169.2 | 14.6 | 82.6 | 17.0 |
| −3 1 1 | 1.5441 | 59.85 | 2 | 84.0 | 3.6 | 62.6 | 9.8 |
| 2 5 1 | 1.5438 | 59.86 | 2 | 80.7 | 3.3 | 8.0 | 0.2 |
| 3 −1 0 | 1.5346 | 60.26 | 2 | 131.3 | 8.7 | 68.5 | 11.6 |
| 2 4 4 | 1.5331 | 60.32 | 2 | 75.5 | 2.9 | 19.0 | 0.9 |
| −1 2 5 | 1.5202 | 60.89 | 2 | 28.3 | 0.4 | 46.9 | 5.3 |
| 0 5 2 | 1.5193 | 60.93 | 2 | 92.1 | 4.2 | 68.7 | 11.5 |
| 3 4 2 | 1.5191 | 60.94 | 2 | 21.5 | 0.2 | 46.4 | 5.2 |
| 3 3 3 | 1.5164 | 61.06 | 2 | 81.6 | 3.2 | 42.5 | 4.4 |
| 3 4 0 | 1.5114 | 61.28 | 2 | 28.8 | 0.4 | 33.1 | 2.6 |
| 2 −3 0 | 1.5092 | 61.38 | 2 | 90.7 | 4.0 | 26.2 | 1.7 |
| 0 5 1 | 1.5064 | 61.51 | 2 | 137.4 | 9.1 | 66.0 | 10.4 |
| 2 5 0 | 1.4857 | 62.46 | 2 | 97.6 | 4.4 | 21.1 | 1.0 |
| 0 5 3 | 1.4766 | 62.89 | 2 | 91.6 | 3.8 | 23.7 | 1.3 |
| 3 1 3 | 1.4756 | 62.93 | 2 | 127.4 | 7.4 | 42.9 | 4.3 |
| 3 −1 1 | 1.4701 | 63.20 | 2 | 85.3 | 3.3 | 12.8 | 0.4 |
| −2 3 3 | 1.4678 | 63.31 | 2 | 96.5 | 4.2 | 24.4 | 1.4 |
| 3 4 3 | 1.4428 | 64.54 | 2 | 89.4 | 3.5 | 10.0 | 0.2 |
| 0 5 0 | 1.4419 | 64.58 | 2 | 92.4 | 3.7 | 3.8 | 0.0 |
| 2 2 5 | 1.4273 | 65.33 | 2 | 86.2 | 3.1 | 19.4 | 0.8 |
| 1 5 −1 | 1.4173 | 65.84 | 2 | 131.9 | 7.2 | 37.5 | 3.1 |
| 2 1 5 | 1.3780 | 67.97 | 2 | 26.6 | 0.3 | 43.0 | 3.8 |
| 1 −3 3 | 1.3769 | 68.04 | 2 | 95.6 | 3.5 | 12.9 | 0.3 |
| −2 1 5 | 1.3719 | 68.32 | 2 | 100.2 | 3.8 | 35.8 | 2.6 |
| 2 4 5 | 1.3674 | 68.57 | 2 | 103.3 | 4.1 | 14.7 | 0.4 |
| 1 3 −4 | 1.3579 | 69.12 | 2 | 30.8 | 0.4 | 41.1 | 3.4 |
| 2 −1 4 | 1.3515 | 69.49 | 2 | 100.5 | 3.7 | 15.9 | 0.5 |

### Limits

Texture, absorption, anomalous scattering and diffuse scattering are left out. With the force constants interpolated between the supercell's own wave vectors, S11 has imaginary modes down to 0.08i THz, which are left out of any sum that meets them. At q = (0, 1/8, 0) in the conventional cell's reciprocal axes, interpolation gives 0.08i THz, and a supercell that holds that wave vector gives 0.31 THz. So that mode is an artefact of the interpolation. No separate long-range electric term is added to the phonons, so the splitting of longitudinal from transverse optical modes is missing at Γ and rough near it.

## Local structure and the atoms' vibrations of polymorph S11

The phonons here are calculated in the learned interatomic potential that was used for the structure search.

Total scattering and X-ray absorption fine structure see distances between atoms, blurred by vibration. Neighbours tend to move together, so the blur is less than their separate motions would give. For two atoms joined by the unit vector d, the mean square relative displacement is σ² = d·U₁·d + d·U₂·d − 2⟨(d·u₁)(d·u₂)⟩, where U is an atom's own mean square displacement and the last term is summed over all the phonons with their phases.

### Polymorph S11

The phonons are the learned potential's, from a supercell of 2240 atoms and a mesh of 12×8×8 wave vectors. Distances are those of its static structure, with no thermal expansion.

#### Near contacts

Each row is a set of contacts that symmetry makes equal, in the first shell of its two elements. Two elements are listed if their shortest distance is within 1.25 times the larger of their nearest-neighbour distances. A shell ends at the widest gap in their distances that begins within 1.35 times the shortest. σ² is in Å². The last column is the share of the two atoms' separate motion at 300 K that their moving together removes.

| Pair | Length (Å) | In the primitive cell | σ² at 20 K | σ² at 100 K | σ² at 200 K | σ² at 300 K | σ² at 450 K | σ² at 600 K | Correlation |
| --- | --- | --- | --- | --- | --- | --- | --- | --- | --- |
| Mg–O | 1.950 | 1 | 0.0032 | 0.0032 | 0.0034 | 0.0039 | 0.0048 | 0.0059 | 73% |
| Mg–O | 1.950 | 1 | 0.0032 | 0.0032 | 0.0035 | 0.0039 | 0.0049 | 0.0061 | 73% |
| Mg–O | 1.969 | 1 | 0.0032 | 0.0033 | 0.0036 | 0.0042 | 0.0053 | 0.0065 | 73% |
| Mg–O | 1.970 | 1 | 0.0035 | 0.0036 | 0.0039 | 0.0046 | 0.0059 | 0.0073 | 77% |
| Mg–O | 1.985 | 1 | 0.0035 | 0.0036 | 0.0039 | 0.0045 | 0.0058 | 0.0072 | 70% |
| Mg–O | 1.990 | 1 | 0.0034 | 0.0035 | 0.0038 | 0.0044 | 0.0057 | 0.0071 | 74% |
| Mg–O | 1.990 | 1 | 0.0037 | 0.0037 | 0.0042 | 0.0049 | 0.0064 | 0.0080 | 74% |
| Mg–O | 1.998 | 1 | 0.0036 | 0.0037 | 0.0042 | 0.0051 | 0.0067 | 0.0084 | 66% |
| Mg–O | 2.010 | 1 | 0.0036 | 0.0038 | 0.0043 | 0.0051 | 0.0066 | 0.0083 | 68% |
| Mg–O | 2.031 | 1 | 0.0038 | 0.0039 | 0.0046 | 0.0056 | 0.0075 | 0.0095 | 63% |
| Mg–O | 2.033 | 1 | 0.0038 | 0.0040 | 0.0046 | 0.0055 | 0.0073 | 0.0092 | 65% |
| Mg–O | 2.042 | 1 | 0.0041 | 0.0042 | 0.0048 | 0.0057 | 0.0076 | 0.0096 | 67% |
| Mg–O | 2.049 | 1 | 0.0040 | 0.0042 | 0.0048 | 0.0058 | 0.0077 | 0.0097 | 60% |
| Mg–O | 2.049 | 1 | 0.0041 | 0.0042 | 0.0048 | 0.0058 | 0.0076 | 0.0096 | 62% |
| Mg–O | 2.050 | 1 | 0.0042 | 0.0043 | 0.0050 | 0.0061 | 0.0081 | 0.0102 | 60% |
| Mg–O | 2.051 | 1 | 0.0041 | 0.0043 | 0.0048 | 0.0058 | 0.0077 | 0.0098 | 64% |
| Mg–O | 2.063 | 1 | 0.0044 | 0.0046 | 0.0055 | 0.0069 | 0.0093 | 0.0119 | 69% |
| Mg–O | 2.069 | 1 | 0.0047 | 0.0050 | 0.0061 | 0.0077 | 0.0106 | 0.0136 | 71% |
| Mg–O | 2.121 | 1 | 0.0047 | 0.0049 | 0.0059 | 0.0074 | 0.0100 | 0.0128 | 53% |
| Mg–O | 2.151 | 1 | 0.0054 | 0.0057 | 0.0072 | 0.0092 | 0.0128 | 0.0165 | 60% |
| Mg–O | 2.156 | 1 | 0.0053 | 0.0056 | 0.0069 | 0.0088 | 0.0121 | 0.0157 | 52% |
| Mg–O | 2.281 | 1 | 0.0064 | 0.0073 | 0.0100 | 0.0134 | 0.0191 | 0.0249 | 33% |
| Mg–O | 2.326 | 1 | 0.0074 | 0.0087 | 0.0127 | 0.0174 | 0.0250 | 0.0328 | 37% |
| Mg–O | 2.429 | 1 | 0.0089 | 0.0120 | 0.0191 | 0.0270 | 0.0394 | 0.0520 | 12% |
| Sb–O | 1.927 | 1 | 0.0018 | 0.0018 | 0.0019 | 0.0021 | 0.0024 | 0.0029 | 87% |
| Sb–O | 1.929 | 1 | 0.0018 | 0.0018 | 0.0019 | 0.0021 | 0.0024 | 0.0029 | 88% |
| Sb–O | 1.948 | 1 | 0.0018 | 0.0019 | 0.0020 | 0.0022 | 0.0026 | 0.0031 | 87% |
| Sb–O | 1.964 | 1 | 0.0019 | 0.0019 | 0.0021 | 0.0023 | 0.0028 | 0.0034 | 87% |
| Sb–O | 1.967 | 1 | 0.0019 | 0.0020 | 0.0022 | 0.0024 | 0.0030 | 0.0037 | 86% |
| Sb–O | 1.988 | 1 | 0.0020 | 0.0021 | 0.0023 | 0.0027 | 0.0033 | 0.0041 | 85% |
| Sb–O | 1.990 | 1 | 0.0021 | 0.0021 | 0.0023 | 0.0026 | 0.0033 | 0.0040 | 85% |
| Sb–O | 2.003 | 1 | 0.0021 | 0.0022 | 0.0023 | 0.0026 | 0.0032 | 0.0039 | 87% |
| Sb–O | 2.094 | 1 | 0.0026 | 0.0027 | 0.0031 | 0.0037 | 0.0049 | 0.0062 | 75% |
| Sb–O | 2.097 | 1 | 0.0027 | 0.0028 | 0.0033 | 0.0040 | 0.0052 | 0.0066 | 78% |
| Mg–S | 2.532 | 1 | 0.0045 | 0.0048 | 0.0063 | 0.0083 | 0.0117 | 0.0152 | 71% |
| Mg–S | 2.756 | 1 | 0.0065 | 0.0083 | 0.0129 | 0.0182 | 0.0265 | 0.0350 | 38% |
| Mg–S | 3.071 | 1 | 0.0102 | 0.0177 | 0.0314 | 0.0460 | 0.0682 | 0.0906 | −5% |
| Mg–S | 3.169 | 1 | 0.0069 | 0.0106 | 0.0177 | 0.0255 | 0.0375 | 0.0496 | 19% |
| Mg–S | 3.305 | 1 | 0.0076 | 0.0119 | 0.0204 | 0.0294 | 0.0434 | 0.0575 | −6% |
| Sb–S | 2.411 | 1 | 0.0021 | 0.0022 | 0.0027 | 0.0034 | 0.0047 | 0.0061 | 83% |
| Sb–S | 2.444 | 1 | 0.0022 | 0.0023 | 0.0028 | 0.0037 | 0.0051 | 0.0066 | 84% |

Where a shell is narrow, a measurement sees its thermal σ² and the static variance of its lengths added together. By kind, and split at any gap of over 0.2 Å, these are:

| Pair | Contacts in the primitive cell | Mean length (Å) | Static variance (Å²) | Thermal σ² at 20 K (Å²) | At 300 K | Range of lengths (Å) | Range of σ² at 300 K |
| --- | --- | --- | --- | --- | --- | --- | --- |
| Mg–O | 24 | 2.071 | 0.0141 | 0.0044 | 0.0075 | 1.950 to 2.429 | 0.0039 to 0.0270 |
| Sb–O | 10 | 1.991 | 0.0033 | 0.0021 | 0.0027 | 1.927 to 2.097 | 0.0021 to 0.0040 |
| Mg–S from 2.53 Å | 1 | 2.532 | 0.0000 | 0.0045 | 0.0083 | 2.532 to 2.532 | 0.0083 to 0.0083 |
| Mg–S from 2.76 Å | 1 | 2.756 | 0.0000 | 0.0065 | 0.0182 | 2.756 to 2.756 | 0.0182 to 0.0182 |
| Mg–S from 3.07 Å | 3 | 3.182 | 0.0092 | 0.0082 | 0.0336 | 3.071 to 3.305 | 0.0255 to 0.0460 |
| Sb–S | 2 | 2.428 | 0.0003 | 0.0021 | 0.0035 | 2.411 to 2.444 | 0.0034 to 0.0037 |

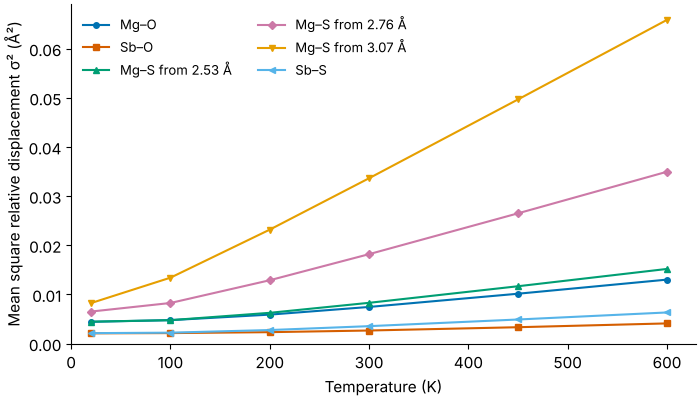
The mean σ² of each kind of near contact in S11. A stiff bond has a small value that rises slowly.

#### Pair distribution

Every pair within 13.5 Å adds a Gaussian of variance σ² at its distance. With ρᵢⱼ(r) the pairs of two elements per Å and per atom, each counted from both of its atoms, ρ the atoms per Å³ and w an element's weight, G(r) = Σ wᵢ·wⱼ·ρᵢⱼ(r)/(⟨w⟩²·r) − 4πr·ρ. Here ρ = 1/15.777. For X-rays w is taken as the atomic number, and for neutrons it is the natural element's scattering length in pymatgen's table. At 300 K, in 1/Å²:

| r (Å) | X-rays | neutrons |
| --- | --- | --- |
| 1.20 | −0.96 | −0.96 |
| 1.30 | −1.04 | −1.04 |
| 1.40 | −1.12 | −1.12 |
| 1.50 | −1.19 | −1.19 |
| 1.60 | −1.27 | −1.27 |
| 1.70 | −1.35 | −1.35 |
| 1.80 | −1.37 | −1.28 |
| 1.90 | 0.97 | 2.36 |
| 2.00 | 2.67 | 6.14 |
| 2.10 | 0.08 | 2.38 |
| 2.20 | −1.28 | −0.42 |
| 2.30 | −1.52 | −1.24 |
| 2.40 | −0.61 | −1.27 |
| 2.50 | −1.19 | −1.43 |
| 2.60 | −1.77 | −1.01 |
| 2.70 | −1.73 | −0.25 |
| 2.80 | −1.52 | −0.13 |
| 2.90 | −0.85 | 0.60 |
| 3.00 | 0.08 | 1.55 |
| 3.10 | 0.26 | 1.15 |
| 3.20 | 0.03 | 0.82 |
| 3.30 | 0.07 | 0.83 |
| 3.40 | −0.10 | 0.56 |
| 3.50 | 0.76 | 0.53 |
| 3.60 | 1.59 | 0.49 |
| 3.70 | 0.79 | 0.27 |
| 3.80 | 0.29 | 0.17 |
| 3.90 | 0.75 | 0.06 |
| 4.00 | 0.99 | −0.42 |
| 4.10 | 0.41 | −1.02 |
| 4.20 | −0.66 | −1.54 |
| 4.30 | −1.20 | −1.65 |
| 4.40 | −0.67 | −1.24 |
| 4.50 | 0.60 | −0.59 |
| 4.60 | 1.17 | −0.06 |
| 4.70 | 0.78 | 0.49 |
| 4.80 | 0.14 | 0.82 |
| 4.90 | −0.43 | 0.68 |
| 5.00 | −0.71 | 0.45 |
| 5.10 | −0.69 | 0.32 |
| 5.20 | −0.20 | 0.41 |
| 5.30 | 1.08 | 0.68 |
| 5.40 | 1.94 | 0.71 |
| 5.50 | 1.27 | 0.14 |
| 5.60 | 0.76 | −0.57 |
| 5.70 | 0.45 | −1.21 |
| 5.80 | −0.04 | −1.57 |
| 5.90 | −0.27 | −1.55 |
| 6.00 | −0.75 | −1.27 |
| 6.10 | −0.70 | −0.66 |
| 6.20 | −0.51 | −0.07 |
| 6.30 | −0.56 | 0.04 |
| 6.40 | −0.05 | 0.13 |
| 6.50 | 0.29 | 0.31 |
| 6.60 | 0.15 | 0.34 |
| 6.70 | −0.24 | 0.17 |
| 6.80 | −0.76 | −0.17 |
| 6.90 | −1.07 | −0.46 |
| 7.00 | −0.98 | −0.50 |
| 7.10 | −0.74 | −0.45 |
| 7.20 | −0.33 | −0.38 |
| 7.30 | 0.04 | −0.48 |
| 7.40 | −0.24 | −0.84 |
| 7.50 | −0.57 | −0.98 |
| 7.60 | −0.67 | −0.77 |
| 7.70 | −0.62 | −0.26 |
| 7.80 | 0.22 | 0.51 |
| 7.90 | 1.99 | 1.52 |
| 8.00 | 3.31 | 2.37 |

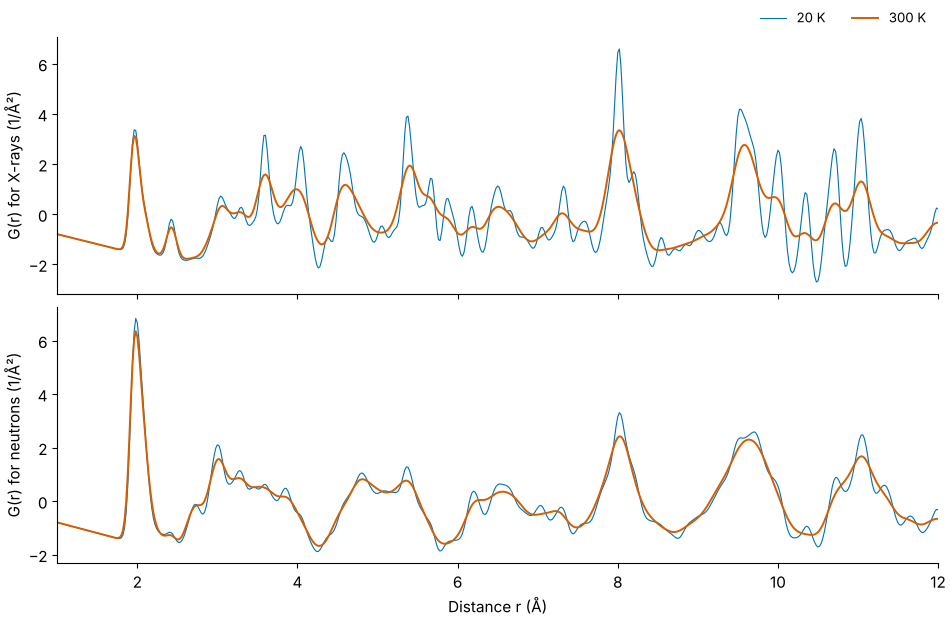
The reduced pair distribution function of S11 at 20 and 300 K, weighted for X-rays and for neutrons. The peaks' widths come from harmonic vibration alone, with no instrument's blur.

#### Kinetic energies and isotopes

An atom's kinetic energy K is half of its share of every mode's energy, and its mean force constant is its mass times its mean square angular frequency. K exceeds the classical 3kT/2 by an amount that, when hot, goes as the force constant over the mass, so among one element's sites the stiffest draws the heavy isotopes most. Modes too soft to count elsewhere are given their classical energy here. For a nominal isotope one unit heavier than the element's mean mass m, whether or not it has one, ln β = (K/kT − 3/2)/(m + 1), to first order in the mass. For the first site below at 300 K that is (54.336/25.852 − 1.5)/(16.00 + 1) = 35.40×10⁻³. Between two phases at equilibrium the difference of their 1000 ln β is the vibrational part of the fractionation, per thousand. In the heaviest elements the nucleus's size matters more.

| Element | Atoms | Nearest neighbour (Å) | K at 20 K (meV) | K at 300 K | K at 600 K | Force constant (N/m) | 1000 ln β at 300 K | At 600 K |
| --- | --- | --- | --- | --- | --- | --- | --- | --- |
| O | 1 | 1.964 | 41.729 | 54.336 | 86.042 | 223 | 35.40 | 9.65 |
| O | 1 | 1.988 | 41.836 | 54.236 | 85.949 | 220 | 35.17 | 9.55 |
| O | 1 | 1.929 | 39.462 | 53.553 | 85.652 | 213 | 33.62 | 9.21 |
| O | 1 | 1.950 | 45.474 | 56.262 | 87.030 | 248 | 39.78 | 10.78 |
| O | 1 | 1.948 | 42.414 | 55.357 | 86.657 | 239 | 37.73 | 10.36 |
| O | 1 | 1.927 | 39.178 | 53.541 | 85.664 | 213 | 33.59 | 9.23 |
| O | 1 | 1.950 | 41.092 | 54.018 | 85.823 | 216 | 34.68 | 9.41 |
| O | 1 | 1.967 | 43.896 | 55.611 | 86.756 | 242 | 38.30 | 10.47 |
| O | 1 | 2.094 | 37.880 | 51.266 | 84.189 | 172 | 28.42 | 7.55 |
| Mg | 1 | 2.033 | 28.869 | 46.442 | 81.552 | 156 | 11.72 | 3.05 |
| Mg | 1 | 1.985 | 29.402 | 46.905 | 81.816 | 167 | 12.42 | 3.26 |
| Mg | 1 | 1.950 | 29.591 | 47.452 | 82.153 | 181 | 13.26 | 3.51 |
| Mg | 1 | 1.990 | 31.657 | 47.925 | 82.364 | 189 | 13.98 | 3.67 |
| Mg | 1 | 1.969 | 29.983 | 47.177 | 81.964 | 173 | 12.84 | 3.37 |
| S | 1 | 2.444 | 20.690 | 42.929 | 79.686 | 109 | 4.86 | 1.25 |
| S | 1 | 2.411 | 18.051 | 42.364 | 79.404 | 95 | 4.20 | 1.08 |
| Sb | 1 | 1.927 | 15.621 | 42.165 | 79.367 | 359 | 1.07 | 0.29 |
| Sb | 1 | 1.964 | 15.168 | 41.814 | 79.156 | 315 | 0.96 | 0.25 |
| Sb | 1 | 2.003 | 13.293 | 41.082 | 78.751 | 234 | 0.73 | 0.19 |
| Sb | 1 | 1.948 | 15.719 | 42.131 | 79.334 | 351 | 1.06 | 0.28 |

### Limits

The motion is harmonic, so the peaks are symmetric. These values have no error bar of their own. With the force constants interpolated between the supercell's own wave vectors, S11 has imaginary modes down to 0.08i THz, which are left out of any sum that meets them. At q = (0, 1/8, 0) in the conventional cell's reciprocal axes, interpolation gives 0.08i THz, and a supercell that holds that wave vector gives 0.31 THz. So that mode is an artefact of the interpolation. No separate long-range electric term is added to the phonons, so the splitting of longitudinal from transverse optical modes is missing at Γ and rough near it.

## Optical properties of Mg5Sb4S2O9 in polymorph S11

It is one ordered structure, in space group P1.

#### Set-up

The cell has 20 atoms, and these vectors in Å, which fix the axes x, y and z and all fractional coordinates: a₁ = (5.3617, 0.0033, -0.0129); a₂ = (2.6584, 7.5765, -0.0168); a₃ = (0.3416, 2.6099, 7.7367). The ground state is that of r²SCAN+rVV10 in VASP, at 600 eV on a 5×3×3 mesh, with 136 valence electrons.

```
       N       E                     dE             d eps       ncg     rms          rms(c)
DAV:   1    -0.229353348534E+03   -0.22935E+03   -0.73785E+00  7616   0.406E+01    0.458E+00
DAV:   2    -0.228832468008E+03    0.52088E+00   -0.15767E+00  7592   0.286E+01    0.135E+00
DAV:   3    -0.228857406509E+03   -0.24939E-01   -0.63415E-01  7912   0.777E+00    0.119E+00
DAV:   4    -0.228849941581E+03    0.74649E-02   -0.54736E-02  7608   0.326E+00    0.853E-01
DAV:   5    -0.228851394536E+03   -0.14530E-02   -0.11105E-02  7912   0.204E+00    0.261E-01
DAV:   6    -0.228850545081E+03    0.84945E-03   -0.79276E-03  7800   0.158E+00    0.932E-02
DAV:   7    -0.228850464110E+03    0.80971E-04   -0.14396E-03  7736   0.402E-01    0.465E-02
DAV:   8    -0.228850482706E+03   -0.18596E-04   -0.16251E-04  6568   0.225E-01    0.402E-02
DAV:   9    -0.228850448347E+03    0.34358E-04   -0.92148E-05  5912   0.123E-01    0.196E-02
DAV:  10    -0.228850441533E+03    0.68146E-05   -0.14685E-05  3664   0.836E-02    0.710E-03
DAV:  11    -0.228850439695E+03    0.18381E-05   -0.12422E-05  3584   0.743E-02
   1 F= -.22885044E+03 E0= -.22885044E+03  d E =-.536344E-24
```

Its density was then held while many empty bands were found on other meshes. ε₂ is the sum of the squared dipoles of all the vertical transitions at each energy, integrated by tetrahedra, and ε₁ follows from it by the Kramers–Kronig relation. This treats electrons and holes as independent, so it has no excitons, no local fields and no transitions that need a phonon. These are the optical run's main settings.

```
ENCUT = 600
NBANDS = 170
ISMEAR = -5
SIGMA = 0.03
METAGGA = R2SCAN
LUSE_VDW = True
BPARAM = 11.95
CPARAM = 0.0093
ICHARG = 11
LOPTICS = True
OMEGAMAX = 120
NEDOS = 12001
CSHIFT = 1e-06
```

#### Convergence

On the 4×3×3 mesh VASP's real part begins with the static tensor:

```
  frequency dependent      REAL DIELECTRIC FUNCTION (independent particle, no local field effects) density-density
     E(ev)        X           Y           Z          XY          YZ          ZX
    0.000000    5.509637    5.103152    4.407202   -0.092397    0.191347   -0.259043
```

On the 6×4×4 mesh VASP's real part begins with the static tensor:

```
  frequency dependent      REAL DIELECTRIC FUNCTION (independent particle, no local field effects) density-density
     E(ev)        X           Y           Z          XY          YZ          ZX
    0.000000    5.526482    5.103517    4.408711   -0.093079    0.193625   -0.257999
```

| Mesh | Distinct points | Bands | Complete to (eV) | Least direct gap (eV) | ε₁(0) along x | Along y | Along z | Mean |
| --- | --- | --- | --- | --- | --- | --- | --- | --- |
| 4×3×3 | 19 | 176 | 25.67 | 2.502 | 5.510 | 5.103 | 4.407 | 5.007 |
| 6×4×4 | 52 | 176 | 25.22 | 2.494 | 5.527 | 5.104 | 4.409 | 5.013 |

A run is complete up to its top band's lowest level, measured from the valence top. VASP rounds the number of bands up to suit its processors, so two meshes can have unlike numbers. The finer mesh is the one used from here on. As a check, the static limit was also summed directly from the dipoles at the mesh's points, as ε = 1 + (8π e²/V) Σ w r²/ΔE, where r² is the squared dipole as a mean over x, y and z, with e² = 14.400 eV Å, V = 314.40 Å³ and w each point's weight with its spins. That gives 5.021, against 5.013 from VASP. Up to 23 eV, where both runs are complete, this sum is 4.956 on the coarser mesh and 4.956 on the finer. The table shows how this sum and the oscillator strengths build up with the transitions' energy.

| Up to (eV) | ε₁(0) so far | Electrons' worth of strength |
| --- | --- | --- |
| 3 | 1.127 | 0.22 |
| 4 | 1.693 | 1.87 |
| 5 | 2.495 | 5.63 |
| 6 | 3.047 | 9.42 |
| 7 | 3.436 | 13.17 |
| 8 | 3.744 | 17.12 |
| 9 | 4.008 | 21.44 |
| 10 | 4.197 | 25.31 |
| 12 | 4.449 | 32.22 |
| 14 | 4.644 | 39.71 |
| 16 | 4.775 | 46.34 |
| 18 | 4.857 | 51.74 |
| 20 | 4.910 | 56.07 |
| 22 | 4.944 | 59.49 |
| 24 | 4.966 | 62.07 |
| 26 | 4.980 | 64.10 |
| 28 | 4.990 | 65.65 |
| 30 | 4.994 | 66.43 |
| all | 5.021 | 78.61 |

A complete set of bands would give about the cell's 136 electrons, so 57 are missing, all in transitions above 25.22 eV. One electron's strength at the energy ΔE adds (4π e² ħ²/mV)/ΔE² = 4.39 eV²/ΔE² to the static permittivity. So the permittivity here is too low, by at most 57 × 4.39/25.22² = 0.40, and by less as far as those transitions lie higher.

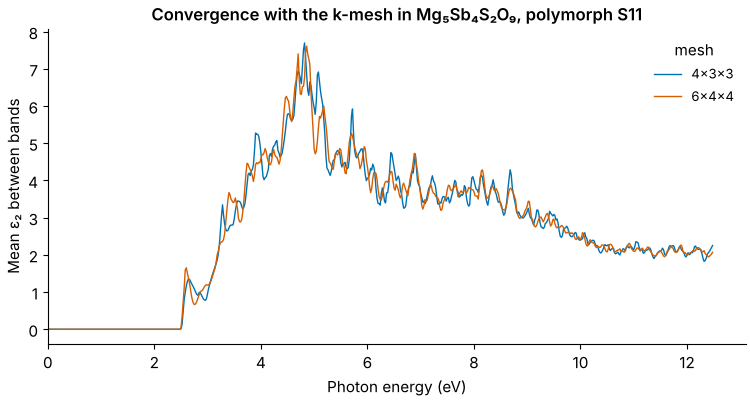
The mean ε₂ of transitions between bands on each k-mesh, as calculated, with no shift and no further smoothing.

#### The gap

The band edges were sought on the finer mesh and in a further run at the held density, at Γ and at the band edges' own points. These are VASP's levels in eV round the gap, where the edges and the least direct gap lie.

```
 k-point     2 :       0.5000    0.0000   -0.5000
  band No.  band energies     occupation
     67       3.2141      2.00000
     68       3.5471      2.00000
     69       6.0589      0.00000
     70       6.4205      0.00000
 k-point     1 :       0.5000    0.5000    0.0000
  band No.  band energies     occupation
     67       3.2026      2.00000
     68       3.4154      2.00000
     69       5.9098      0.00000
     70       6.7703      0.00000
```

So r²SCAN+rVV10 has the valence top at (0.5, 0, -0.5) and the conduction bottom at (0.5, 0.5, 0), and its gap is 5.9098 − 3.5471 = 2.363 eV. The least direct gap is 2.494 eV, at (0.5, 0.5, 0).

A semilocal functional tends to make gaps too narrow, so the levels were calculated again in the hybrid HSE06. A gap needs fewer k-points than a spectrum does. It was run at 500 eV on a 3×3×2 mesh, with the band edges' own points added at no weight where the mesh lacks them. r²SCAN was run first with the same settings and no rVV10, to give the starting orbitals and a gap to compare with.

```
 k-point    11 :       0.5000    0.0000   -0.5000
  band No.  band energies     occupation
     67       3.2325      2.00000
     68       3.5631      2.00000
     69       6.1077      0.00000
     70       6.4637      0.00000
 k-point    12 :      -0.5000   -0.5000    0.0000
  band No.  band energies     occupation
     67       3.2227      2.00000
     68       3.4311      2.00000
     69       5.9518      0.00000
     70       6.8175      0.00000
```

Its gap is 5.9518 − 3.5631 = 2.389 eV, and its least direct gap among these few points 2.521 eV. The hybrid then took these settings and cycles.

```
ENCUT = 500
NBANDS = 80
GGA = PE
LHFCALC = True
HFSCREEN = 0.20787
PRECFOCK = Fast
```

```
       N       E                     dE             d eps       ncg     rms          rms(c)
DAV:   1    -0.137812739061E+03   -0.13781E+03   -0.26468E+00  3492   0.153E+01    0.701E-01
DAV:   2    -0.137840574536E+03   -0.27835E-01   -0.19816E-01  3508   0.662E+00    0.820E-01
DAV:   3    -0.137840165377E+03    0.40916E-03   -0.21644E-02  3312   0.136E+00    0.688E-01
DAV:   4    -0.137839600139E+03    0.56524E-03   -0.35310E-03  2676   0.666E-01    0.508E-01
DAV:   5    -0.137839270428E+03    0.32971E-03   -0.83653E-04  1480   0.446E-01    0.381E-01
DAV:   6    -0.137839092599E+03    0.17783E-03   -0.91342E-04  1556   0.603E-01    0.290E-01
DAV:   7    -0.137838999394E+03    0.93205E-04   -0.50173E-04  1284   0.504E-01
   1 F= -.13783900E+03 E0= -.13783900E+03  d E =-.172739E-16
```

These are its levels at every point that was run.

```
 k-point     1 :       0.0000    0.0000    0.0000
  band No.  band energies     occupation
     67       2.4547      2.00000
     68       2.7022      2.00000
     69       6.5749      0.00000
     70       6.9248      0.00000
 k-point     2 :       0.3333    0.0000    0.0000
  band No.  band energies     occupation
     67       2.6189      2.00000
     68       3.0779      2.00000
     69       6.2721      0.00000
     70       6.8031      0.00000
 k-point     3 :       0.0000    0.3333    0.0000
  band No.  band energies     occupation
     67       2.3211      2.00000
     68       2.6446      2.00000
     69       6.5160      0.00000
     70       6.8372      0.00000
 k-point     4 :       0.3333    0.3333    0.0000
  band No.  band energies     occupation
     67       2.6914      2.00000
     68       2.9414      2.00000
     69       6.2187      0.00000
     70       6.8251      0.00000
 k-point     5 :      -0.3333    0.3333    0.0000
  band No.  band energies     occupation
     67       2.6274      2.00000
     68       3.0634      2.00000
     69       6.3381      0.00000
     70       6.8340      0.00000
 k-point     6 :       0.0000    0.0000    0.5000
  band No.  band energies     occupation
     67       2.4278      2.00000
     68       2.6812      2.00000
     69       6.5411      0.00000
     70       6.8274      0.00000
 k-point     7 :       0.3333    0.0000    0.5000
  band No.  band energies     occupation
     67       2.6032      2.00000
     68       3.1157      2.00000
     69       6.2591      0.00000
     70       6.5722      0.00000
 k-point     8 :       0.0000    0.3333    0.5000
  band No.  band energies     occupation
     67       2.3863      2.00000
     68       2.6566      2.00000
     69       6.5559      0.00000
     70       6.9508      0.00000
 k-point     9 :       0.3333    0.3333    0.5000
  band No.  band energies     occupation
     67       2.7158      2.00000
     68       2.9679      2.00000
     69       6.3188      0.00000
     70       6.8078      0.00000
 k-point    10 :      -0.3333    0.3333    0.5000
  band No.  band energies     occupation
     67       2.5947      2.00000
     68       3.0386      2.00000
     69       6.3317      0.00000
     70       6.7992      0.00000
 k-point    11 :       0.5000    0.0000   -0.5000
  band No.  band energies     occupation
     67       2.8452      2.00000
     68       3.2211      1.99787
     69       6.2770      0.00000
     70       6.6249      0.00000
 k-point    12 :      -0.5000   -0.5000    0.0000
  band No.  band energies     occupation
     67       2.8982      2.00000
     68       3.0473      2.00000
     69       6.1149      0.00000
     70       6.9923      0.00000
```

The valence top lies at (0.5, 0, -0.5) and the conduction bottom at (-0.5, -0.5, 0), so the gap is 6.1149 − 3.2211 = 2.894 eV. Among these points the least direct gap is 3.056 eV, at (0.5, 0, -0.5). At the same settings the hybrid thus changes the gap by +0.505 eV. Those settings, with no rVV10, a lower cutoff and fewer points, take the gap from r²SCAN+rVV10's 2.363 to 2.389 eV, which no error bar here covers. Against the gap of the spectrum's own bands, HSE06's lies 2.8938 − 2.3627 = 0.5311 eV higher. Moving all their empty levels up by that puts their least direct gap at 2.494 + 0.531 = 3.03 eV.

For an error bar both were run again on a 3×2×2 mesh. First r²SCAN, then HSE06:

```
 k-point     9 :       0.5000    0.0000   -0.5000
  band No.  band energies     occupation
     67       3.2338      2.00000
     68       3.5646      2.00000
     69       6.1083      0.00000
     70       6.4642      0.00000
 k-point    10 :      -0.5000   -0.5000    0.0000
  band No.  band energies     occupation
     67       3.2240      2.00000
     68       3.4327      2.00000
     69       5.9525      0.00000
     70       6.8180      0.00000
```

```
 k-point     9 :       0.5000    0.0000   -0.5000
  band No.  band energies     occupation
     67       2.8468      2.00000
     68       3.2215      1.99765
     69       6.2783      0.00000
     70       6.6266      0.00000
 k-point    10 :      -0.5000   -0.5000    0.0000
  band No.  band energies     occupation
     67       2.8998      2.00000
     68       3.0494      2.00000
     69       6.1155      0.00000
     70       6.9927      0.00000
```

Here the gaps are 5.9525 − 3.5646 = 2.388 eV and 6.1155 − 3.2215 = 2.894 eV, so the hybrid's change is +0.506 eV. HSE06's gaps on the two meshes differ by |2.8938 − 2.8940| = 0.0002 eV.

Heavy atoms' orbitals make up part of the band edges, so r²SCAN was also run with spinors and spin–orbit coupling, self-consistently on a 3×2×2 mesh with the band edges' own points added. Without the coupling it gave edges that are already printed above. These are the edges with it, where each level holds one electron.

```
 k-point    13 :       0.5000    0.0000   -0.5000
  band No.  band energies     occupation
    133       3.2308      1.00000
    134       3.2308      1.00000
    135       3.5632      0.99310
    136       3.5632      0.99310
    137       6.0936      0.00000
    138       6.0936      0.00000
    139       6.4351      0.00000
    140       6.4351      0.00000
 k-point    14 :      -0.5000   -0.5000    0.0000
  band No.  band energies     occupation
    133       3.2220      1.00000
    134       3.2220      1.00000
    135       3.4310      1.00000
    136       3.4310      1.00000
    137       5.9383      0.00000
    138       5.9383      0.00000
    139       6.7932      0.00000
    140       6.7932      0.00000
```

The gap goes from 5.9525 − 3.5646 = 2.388 eV to 5.9383 − 3.5632 = 2.375 eV, a change of -0.013 eV. Added to HSE06's gap, that gives 2.88 eV. The spectrum below leaves the coupling out.

#### Which transitions are allowed

A transition's oscillator strength along an axis is f = ΔE |r|² / (ħ²/2m), with r the dipole between its two states, read from VASP's file WAVEDER. It is added up over degenerate levels, for one spin. ħ²/2m is 3.810 eV Å². Here and below, physical constants are CODATA's. V1 is the highest filled band and C1 the lowest empty one. Here a transition counts as allowed if f reaches 0.05 along some axis, as forbidden if it stays under 0.001, and as weak in between. These are the lowest at the points of the further run, among those from at most the 11 highest filled bands to at most the 7 lowest empty ones, with r²SCAN+rVV10's own energies.

At (0.5, 0.5, 0):

| ΔE (eV) | From | To | r² along x, y, z (Å²) | f along x | f along y | f along z | Kind |
| --- | --- | --- | --- | --- | --- | --- | --- |
| 2.494 | V1 (S p 41%, O p 23%, Sb s 19% and Sb p 11%) | C1 (Sb p 48% and O p 22%) | 0.1818, 0.2751, 0.0535 | 0.1190 | 0.1801 | 0.0350 | allowed |
| 2.707 | V2 (S p 34%, Sb p 24%, O p 17% and Sb s 17%) | C1 (Sb p 48% and O p 22%) | 0.3039, 0.2270, 0.1921 | 0.2159 | 0.1613 | 0.1365 | allowed |
| 3.099 | V3 (O p 47% and S p 34%) | C1 (Sb p 48% and O p 22%) | 0.1042, 0.0076, 0.0207 | 0.0847 | 0.0062 | 0.0168 | allowed |
| 3.355 | V1 (S p 41%, O p 23%, Sb s 19% and Sb p 11%) | C2 (Sb p 35%, O p 32% and Sb s 14%) | 0.0028, 0.2364, 0.0002 | 0.0025 | 0.2082 | 0.0002 | allowed |
| 3.529 | V1 (S p 41%, O p 23%, Sb s 19% and Sb p 11%) | C3 (Sb p 52% and O p 25%) | 0.0549, 0.0168, 0.0116 | 0.0508 | 0.0155 | 0.0107 | allowed |
| 3.568 | V2 (S p 34%, Sb p 24%, O p 17% and Sb s 17%) | C2 (Sb p 35%, O p 32% and Sb s 14%) | 0.1506, 0.4138, 0.0010 | 0.1410 | 0.3875 | 0.0009 | allowed |
| 3.740 | V4 (O p 65% and S p 22%) | C1 (Sb p 48% and O p 22%) | 0.2542, 0.1050, 0.0019 | 0.2495 | 0.1031 | 0.0019 | allowed |
| 3.742 | V2 (S p 34%, Sb p 24%, O p 17% and Sb s 17%) | C3 (Sb p 52% and O p 25%) | 0.4997, 0.1860, 0.0301 | 0.4908 | 0.1827 | 0.0296 | allowed |
| 3.746 | V5 (O p 58%, S p 14% and Sb p 12%) | C1 (Sb p 48% and O p 22%) | 0.1047, 0.4374, 0.0139 | 0.1030 | 0.4301 | 0.0137 | allowed |
| 3.794 | V1 (S p 41%, O p 23%, Sb s 19% and Sb p 11%) | C4 (Sb p 44% and O p 25%) | 0.1802, 0.0187, 0.0047 | 0.1795 | 0.0186 | 0.0047 | allowed |
| 3.959 | V3 (O p 47% and S p 34%) | C2 (Sb p 35%, O p 32% and Sb s 14%) | 0.0080, 0.0557, 0.0167 | 0.0083 | 0.0579 | 0.0173 | allowed |
| 3.977 | V1 (S p 41%, O p 23%, Sb s 19% and Sb p 11%) | C5 (Sb p 60% and O p 20%) | 0.0135, 0.0705, 0.0089 | 0.0141 | 0.0736 | 0.0093 | allowed |

At (0.5, 0, -0.5):

| ΔE (eV) | From | To | r² along x, y, z (Å²) | f along x | f along y | f along z | Kind |
| --- | --- | --- | --- | --- | --- | --- | --- |
| 2.512 | V1 (S p 37%, O p 21%, Sb s 21% and Sb p 15%) | C1 (Sb p 43% and O p 31%) | 0.6087, 0.2526, 0.0526 | 0.4013 | 0.1665 | 0.0347 | allowed |
| 2.845 | V2 (S p 39%, O p 24%, Sb p 17% and Sb s 15%) | C1 (Sb p 43% and O p 31%) | 0.0064, 0.0590, 0.0225 | 0.0048 | 0.0440 | 0.0168 | weak |
| 2.873 | V1 (S p 37%, O p 21%, Sb s 21% and Sb p 15%) | C2 (Sb p 52% and O p 21%) | 0.7003, 0.4153, 0.0154 | 0.5281 | 0.3132 | 0.0116 | allowed |
| 3.206 | V2 (S p 39%, O p 24%, Sb p 17% and Sb s 15%) | C2 (Sb p 52% and O p 21%) | 0.3116, 0.2407, 0.1544 | 0.2622 | 0.2026 | 0.1300 | allowed |
| 3.222 | V1 (S p 37%, O p 21%, Sb s 21% and Sb p 15%) | C3 (Sb p 43% and O p 28%) | 0.0802, 0.1471, 0.0174 | 0.0679 | 0.1244 | 0.0147 | allowed |
| 3.358 | V3 (S p 39%, O p 35% and Sb p 10%) | C1 (Sb p 43% and O p 31%) | 0.0164, 0.0014, 0.0086 | 0.0144 | 0.0012 | 0.0076 | weak |
| 3.466 | V1 (S p 37%, O p 21%, Sb s 21% and Sb p 15%) | C4 (Sb p 53% and O p 19%) | 0.1128, 0.6380, 0.0035 | 0.1026 | 0.5804 | 0.0032 | allowed |
| 3.555 | V2 (S p 39%, O p 24%, Sb p 17% and Sb s 15%) | C3 (Sb p 43% and O p 28%) | 0.0160, 0.1634, 0.0076 | 0.0150 | 0.1525 | 0.0071 | allowed |
| 3.648 | V4 (O p 53%, S p 21% and Sb p 14%) | C1 (Sb p 43% and O p 31%) | 0.0156, 0.0041, 0.0144 | 0.0149 | 0.0040 | 0.0138 | weak |
| 3.720 | V3 (S p 39%, O p 35% and Sb p 10%) | C2 (Sb p 52% and O p 21%) | 0.2314, 0.0029, 0.0438 | 0.2260 | 0.0029 | 0.0428 | allowed |
| 3.799 | V2 (S p 39%, O p 24%, Sb p 17% and Sb s 15%) | C4 (Sb p 53% and O p 19%) | 0.3211, 0.0131, 0.0011 | 0.3201 | 0.0131 | 0.0011 | allowed |
| 3.901 | V5 (O p 68%) | C1 (Sb p 43% and O p 31%) | 0.0026, 0.1421, 0.0093 | 0.0027 | 0.1455 | 0.0095 | allowed |

At Γ:

| ΔE (eV) | From | To | r² along x, y, z (Å²) | f along x | f along y | f along z | Kind |
| --- | --- | --- | --- | --- | --- | --- | --- |
| 3.246 | V1 (O p 29%, S p 27%, Sb p 20% and Sb s 19%) | C1 (Sb p 45% and O p 34%) | 0.0561, 0.1177, 0.0000 | 0.0478 | 0.1003 | 0.0000 | allowed |
| 3.410 | V2 (O p 44%, S p 30%, Sb s 11% and Sb p 10%) | C1 (Sb p 45% and O p 34%) | 0.0103, 0.0250, 0.0346 | 0.0092 | 0.0224 | 0.0309 | weak |
| 3.645 | V1 (O p 29%, S p 27%, Sb p 20% and Sb s 19%) | C2 (Sb p 50% and O p 22%) | 0.2952, 1.2650, 0.0000 | 0.2824 | 1.2103 | 0.0000 | allowed |
| 3.715 | V3 (O p 61%, S p 14% and Sb p 12%) | C1 (Sb p 45% and O p 34%) | 0.0678, 0.1129, 0.0805 | 0.0661 | 0.1100 | 0.0785 | allowed |
| 3.759 | V1 (O p 29%, S p 27%, Sb p 20% and Sb s 19%) | C3 (Sb p 48% and O p 23%) | 0.0100, 0.1475, 0.0010 | 0.0098 | 0.1455 | 0.0010 | allowed |
| 3.810 | V2 (O p 44%, S p 30%, Sb s 11% and Sb p 10%) | C2 (Sb p 50% and O p 22%) | 0.5767, 0.1342, 0.0984 | 0.5767 | 0.1342 | 0.0984 | allowed |
| 3.924 | V2 (O p 44%, S p 30%, Sb s 11% and Sb p 10%) | C3 (Sb p 48% and O p 23%) | 0.0599, 0.0516, 0.1429 | 0.0617 | 0.0531 | 0.1471 | allowed |
| 3.961 | V4 (O p 43% and S p 35%) | C1 (Sb p 45% and O p 34%) | 0.0095, 0.0454, 0.0840 | 0.0099 | 0.0472 | 0.0873 | allowed |
| 4.115 | V3 (O p 61%, S p 14% and Sb p 12%) | C2 (Sb p 50% and O p 22%) | 0.0516, 0.3149, 0.0010 | 0.0557 | 0.3401 | 0.0011 | allowed |
| 4.136 | V5 (O p 57% and S p 32%) | C1 (Sb p 45% and O p 34%) | 0.0010, 0.0605, 0.0036 | 0.0010 | 0.0657 | 0.0039 | allowed |
| 4.229 | V3 (O p 61%, S p 14% and Sb p 12%) | C3 (Sb p 48% and O p 23%) | 0.2918, 0.0448, 0.0935 | 0.3239 | 0.0498 | 0.1038 | allowed |
| 4.360 | V4 (O p 43% and S p 35%) | C2 (Sb p 50% and O p 22%) | 0.0498, 0.2037, 0.0009 | 0.0570 | 0.2332 | 0.0010 | allowed |

The lowest transition, at (0.5, 0.5, 0), goes from S p 41%, O p 23%, Sb s 19% and Sb p 11% to Sb p 48% and O p 22%. It is allowed, with f = 0.180 along y.

#### The spectrum

These are rows of VASP's imaginary part, every 0.1 eV and then every 0.5, on the 6×4×4 mesh, from just under the gap, before any shift.

```
  frequency dependent IMAGINARY DIELECTRIC FUNCTION (independent particle, no local field effects) density-density
     E(ev)      X         Y         Z        XY        YZ        ZX
    2.200000    0.000000    0.000000    0.000000    0.000000    0.000000    0.000000
    2.300000    0.000000    0.000000    0.000000    0.000000    0.000000    0.000000
    2.400000    0.000000    0.000000    0.000000    0.000000    0.000000    0.000000
    2.500000    0.028115    0.016604    0.004463   -0.006675    0.006426   -0.001061
    2.600000    3.116000    1.565166    0.250027    0.956282    0.261043    0.059741
    2.700000    1.587841    0.823969    0.209585    0.210907    0.203859    0.170735
    2.800000    0.853172    0.958449    0.460062    0.249817    0.407507    0.166749
    2.900000    1.088994    1.400902    0.635382    0.229961    0.542452    0.034050
    3.000000    1.450692    1.542611    0.563080    0.159283    0.328180   -0.121739
    3.100000    1.923455    1.931272    0.537882    0.093511    0.166658   -0.194342
    3.200000    2.807009    2.917746    0.547033    0.305635    0.110400   -0.226048
    3.300000    3.080925    3.549425    0.618130    0.355916    0.179101   -0.311947
    3.400000    4.334170    5.359616    1.324534   -0.696600    0.556447   -0.637235
    3.500000    4.193427    4.849422    1.112391    0.021258    0.738703   -0.478200
    3.600000    3.593940    4.026314    1.051821   -0.077781    0.457204   -0.315839
    3.700000    5.411411    4.741572    1.372048   -0.895935    0.607839   -0.537403
    3.800000    6.471043    4.907439    1.503725   -1.363249    0.635213   -0.658528
    3.900000    7.018870    4.423429    1.838378   -0.834628    0.405258   -0.292847
    4.000000    8.176216    3.812057    1.707877   -0.578437    0.276942   -0.339202
    4.100000    7.551211    5.065909    1.717796   -0.360644    0.509385   -0.498178
    4.200000    6.629354    5.113022    1.767650   -0.437883    0.304545   -0.631008
    4.300000    6.566593    4.998301    2.329533   -0.693247    0.483413   -0.881018
    4.400000    8.394508    4.698779    2.406980    0.017528    0.226409   -1.441633
    4.500000    9.432394    5.635847    3.447186   -0.198215    0.196117   -1.899027
    4.600000    8.284004    5.856549    3.391424   -0.543114    0.277063   -1.677365
    4.700000   10.244807    8.333557    4.247547    0.249818   -0.327162   -2.459734
    4.800000    9.317367    6.103910    4.114183   -0.777321    0.344639   -2.029240
    4.900000    9.395292    7.136841    5.154078   -0.795859    0.928612   -2.404584
    5.000000    6.356406    4.569406    3.480624   -0.697300    0.894990   -1.276101
    5.100000    7.629861    5.018742    4.714946   -1.291659    1.016682   -1.710576
    5.200000    6.410584    5.811666    4.752241   -0.831674    0.808434   -1.383822
    5.300000    4.468310    5.389624    3.570797   -0.850659    0.601085   -0.734562
    5.400000    4.728481    5.630418    3.802184   -0.521724    0.466617   -0.687379
    5.500000    4.643649    5.505105    4.244321   -0.453100    0.423006   -0.309500
    5.600000    3.827968    4.496510    4.128806   -0.292123    0.458991   -0.301992
    5.700000    4.902736    5.162107    5.849244    0.031092   -0.005136   -0.969227
    5.800000    4.219707    4.660620    5.117624    0.055242    0.377817   -1.036847
    5.900000    4.693670    4.030572    4.896789    0.107982    0.520022   -0.818891
    6.000000    4.826137    3.620294    4.682427    0.319044    0.409649   -0.177761
    6.100000    4.397287    3.334860    4.397634   -0.161500    0.271157   -0.241478
    6.200000    3.470272    3.279145    4.515602   -0.114061    0.440622   -0.100063
    6.300000    3.347860    3.366510    4.539961   -0.211910    0.279495    0.131705
    6.400000    3.554202    3.785239    4.741503   -0.222918    0.359419    0.134499
    6.500000    3.193621    3.733692    4.486434   -0.071589    0.299245   -0.009343
    6.600000    2.932959    3.495178    4.390411   -0.035486    0.031334   -0.128297
    6.700000    3.311219    3.667805    4.542678   -0.013596    0.158179   -0.054217
    6.800000    3.744178    3.797024    4.510872    0.254942    0.173250    0.179981
    6.900000    4.273724    4.604193    5.050667    0.272749    0.132100    0.219761
    7.000000    3.385994    3.613029    3.917050    0.272763    0.245888    0.357861
    7.100000    3.262709    3.313251    3.814709    0.048148    0.134795    0.263318
    7.200000    3.468062    3.748091    4.376198    0.134761   -0.170826    0.269432
    7.300000    3.078882    3.366337    4.190685    0.134668   -0.379589    0.185047
    7.400000    2.662467    2.927638    4.047230    0.343433   -0.128892    0.081310
    7.500000    3.068209    3.541476    4.673074    0.443847    0.022921    0.344740
    7.600000    3.128346    3.521301    4.610507    0.551712    0.119107    0.287330
    7.700000    2.859271    3.159939    4.610477    0.421763    0.214605    0.301381
    7.800000    2.935611    3.299538    4.876805    0.392226    0.225706    0.118207
    7.900000    3.058827    3.373073    5.040948    0.259873    0.292149    0.119871
    8.000000    3.095405    3.147061    4.883608    0.260025    0.056721    0.307995
    8.100000    3.042197    3.203283    5.050285    0.222464   -0.409408    0.305617
    8.200000    3.088423    3.474319    5.005758    0.161384   -0.392552    0.503161
    8.300000    3.049266    3.348510    4.611130    0.213028   -0.300720    0.361315
    8.400000    3.118355    3.217460    4.844474    0.233580   -0.315071    0.544431
    8.500000    2.920128    2.874947    4.282801    0.106257   -0.312789    0.443885
    8.600000    2.843934    2.740678    4.242650    0.040105   -0.462773    0.510139
    8.700000    3.106920    3.234420    4.966142    0.130377   -0.477891    0.655585
    8.800000    2.672630    2.717950    4.230581    0.186144   -0.307942    0.575468
    8.900000    2.513937    2.592742    3.936376    0.177593   -0.151729    0.539643
    9.000000    2.669748    2.983192    4.217347    0.279207   -0.132840    0.405197
    9.100000    2.371474    2.679172    3.785674    0.147142   -0.226856    0.212901
    9.200000    2.411334    2.445720    3.849963    0.070004   -0.298305    0.307083
    9.300000    2.401530    2.515328    3.730216    0.052788   -0.479405    0.294076
    9.400000    2.357345    2.775430    3.941533    0.111569   -0.519580    0.290791
    9.500000    2.275803    2.678218    3.996653   -0.048991   -0.420082    0.447846
    9.600000    2.281103    2.368902    3.550463    0.028945   -0.298256    0.407250
    9.700000    2.128434    2.231805    3.610634    0.068019   -0.380444    0.258467
    9.800000    2.184029    2.232564    3.337086   -0.050330   -0.402099    0.316189
    9.900000    2.142392    2.325808    2.813226   -0.061314   -0.399532    0.330860
   10.000000    2.100828    2.361590    2.696635   -0.170286   -0.424885    0.216447
   10.100000    2.046310    2.074628    2.748307   -0.138737   -0.354011    0.290891
   10.200000    2.179964    2.234373    2.728500   -0.125084   -0.251440    0.293342
   10.300000    1.980593    2.235042    2.342199   -0.139976   -0.217014    0.202336
   10.400000    2.074796    2.283232    2.451314   -0.079091   -0.184031    0.146545
   10.500000    1.904555    1.962483    2.346149   -0.075514   -0.118822    0.211677
   10.600000    2.098227    2.182929    2.395371   -0.075109   -0.072337    0.260072
   10.700000    1.957557    2.317508    2.116282   -0.005005    0.024422    0.189419
   10.800000    1.996662    2.221347    2.080017   -0.009475   -0.077502    0.256068
   10.900000    2.154803    2.444959    2.289626    0.004647   -0.099535    0.242893
   11.000000    2.036491    2.243105    1.980200   -0.054110   -0.047720    0.187538
   11.100000    2.129077    2.206126    2.102853   -0.147254   -0.041065    0.277511
   11.200000    2.065527    2.151002    2.059311   -0.120944   -0.067927    0.288675
   11.300000    2.198304    2.135992    2.030309   -0.101852   -0.061557    0.284644
   11.400000    2.027769    1.979459    1.877404   -0.073278   -0.085230    0.174572
   11.500000    2.130192    2.136332    2.040111   -0.112042   -0.113921    0.124669
   11.600000    1.909289    2.064947    1.959208   -0.125918   -0.010311    0.045165
   11.700000    2.103117    2.345773    2.213288   -0.006533   -0.104503    0.100215
   11.800000    1.992854    2.219094    1.978994    0.014736   -0.025631    0.048110
   11.900000    2.219174    2.264355    2.281774    0.026449   -0.091476    0.026391
   12.000000    2.022151    2.019057    1.982501   -0.061031   -0.086556    0.028340
   12.100000    2.076648    2.208552    1.996773   -0.059028   -0.125337    0.047690
   12.200000    2.102615    2.471390    1.984356   -0.114740   -0.087904    0.098084
   12.300000    1.964941    2.255980    2.013364   -0.079235   -0.153451    0.010201
   12.400000    1.964781    2.068080    1.788047    0.033211    0.002705    0.004279
   12.500000    2.049282    2.314271    1.889899    0.067632   -0.094590   -0.008553
   13.000000    2.102509    2.154190    1.644990    0.129515    0.000425    0.105905
   13.500000    1.969554    1.933752    1.692000    0.179890   -0.108237    0.059242
   14.000000    1.997298    2.044654    1.677534   -0.025109   -0.044613    0.050358
   14.500000    1.587912    1.606444    1.356125   -0.016651   -0.011875    0.006632
   15.000000    1.547765    1.622900    1.412274   -0.019696    0.024182    0.010799
   15.500000    1.400936    1.459169    1.314909    0.016299    0.050840   -0.015467
   16.000000    1.281743    1.335145    1.263423    0.024080    0.033922   -0.011039
   16.500000    1.221760    1.157743    1.139306   -0.031599   -0.034018   -0.081926
   17.000000    1.147272    1.092707    1.027719    0.033596   -0.037208   -0.072839
   17.500000    0.995876    1.032801    0.927426    0.023344    0.012228   -0.031711
   18.000000    0.897174    0.899262    0.853278    0.008539   -0.030030   -0.036778
   18.500000    0.909742    0.826870    0.798117    0.000515   -0.028901    0.000318
   19.000000    0.724545    0.791437    0.772287   -0.011088    0.015041   -0.022779
   19.500000    0.697620    0.731230    0.760804   -0.023144    0.019020   -0.026537
   20.000000    0.674838    0.655221    0.719408   -0.003119   -0.005347   -0.001903
   20.500000    0.581613    0.631757    0.676563   -0.024746   -0.003425   -0.013383
   21.000000    0.512404    0.561382    0.570555   -0.003764    0.027947    0.015999
   21.500000    0.488130    0.531038    0.522006   -0.001387    0.014398    0.002819
   22.000000    0.437604    0.469250    0.442659   -0.029789   -0.006692   -0.009842
   22.500000    0.420894    0.436591    0.425736    0.000930    0.006878    0.012003
   23.000000    0.404459    0.419554    0.392488    0.008703    0.005629    0.007922
   23.500000    0.358206    0.359517    0.371702    0.000949    0.015249   -0.006804
   24.000000    0.314467    0.313520    0.324772    0.000546    0.006442    0.005210
```

Every transition under 30 eV was moved up by the 0.531 eV that brings the gap to HSE06's, with its dipole kept, and ε₁ was found again. That takes the mean static permittivity from 5.01 to 4.68, with principal values from 4.08 to 5.21.

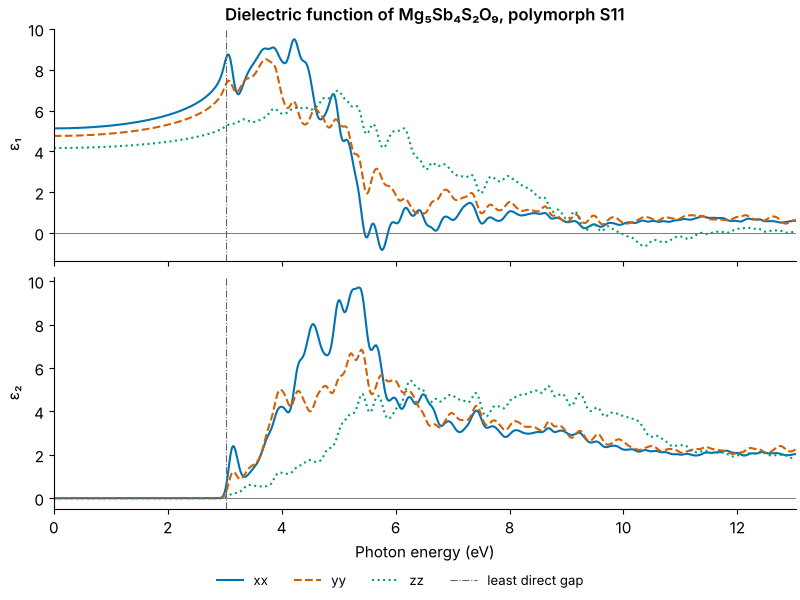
The real (top) and imaginary (bottom) diagonal parts of the dielectric tensor from independent transitions in r²SCAN+rVV10, moved up by 0.53 eV to HSE06's gap, smoothed by 0.05 eV.

The table gives the tensor that results, in the axes above, each value as a mean over 0.02 eV. The complex index is n + ik = √ε, the absorption coefficient is α = 4πk/λ, and the reflectance face on is |(√ε − 1)/(√ε + 1)|². In the table n, k and α are those of the mean of the tensor's diagonal, and R is the mean over its three principal polarisations.

| Energy (eV) | ε₁ xx | ε₁ yy | ε₁ zz | ε₁ xy | ε₁ xz | ε₁ yz | ε₂ xx | ε₂ yy | ε₂ zz | ε₂ xy | ε₂ xz | ε₂ yz | n | k | α (1/µm) | R (%) |
| --- | --- | --- | --- | --- | --- | --- | --- | --- | --- | --- | --- | --- | --- | --- | --- | --- |
| 0.0 | 5.13 | 4.76 | 4.16 | -0.08 | -0.23 | 0.17 | 0.00 | 0.00 | 0.00 | 0.00 | 0.00 | 0.00 | 2.164 | 0.000 | 0.00 | 13.5 |
| 0.5 | 5.16 | 4.78 | 4.18 | -0.08 | -0.23 | 0.17 | 0.00 | 0.00 | 0.00 | 0.00 | 0.00 | 0.00 | 2.170 | 0.000 | 0.00 | 13.6 |
| 1.0 | 5.26 | 4.87 | 4.23 | -0.09 | -0.24 | 0.18 | 0.00 | 0.00 | 0.00 | 0.00 | 0.00 | 0.00 | 2.188 | 0.000 | 0.00 | 13.8 |
| 1.5 | 5.45 | 5.03 | 4.32 | -0.09 | -0.25 | 0.19 | 0.00 | 0.00 | 0.00 | 0.00 | 0.00 | 0.00 | 2.222 | 0.000 | 0.00 | 14.3 |
| 2.0 | 5.78 | 5.30 | 4.47 | -0.09 | -0.28 | 0.22 | 0.00 | 0.00 | 0.00 | 0.00 | 0.00 | 0.00 | 2.277 | 0.000 | 0.00 | 15.1 |
| 2.1 | 5.86 | 5.38 | 4.51 | -0.09 | -0.29 | 0.23 | 0.00 | 0.00 | 0.00 | 0.00 | 0.00 | 0.00 | 2.291 | 0.000 | 0.00 | 15.3 |
| 2.2 | 5.96 | 5.46 | 4.55 | -0.09 | -0.29 | 0.24 | 0.00 | 0.00 | 0.00 | 0.00 | 0.00 | 0.00 | 2.307 | 0.000 | 0.00 | 15.5 |
| 2.3 | 6.07 | 5.55 | 4.60 | -0.09 | -0.30 | 0.25 | 0.00 | 0.00 | 0.00 | 0.00 | 0.00 | 0.00 | 2.325 | 0.000 | 0.00 | 15.8 |
| 2.4 | 6.20 | 5.65 | 4.65 | -0.08 | -0.31 | 0.26 | 0.00 | 0.00 | 0.00 | 0.00 | 0.00 | 0.00 | 2.345 | 0.000 | 0.00 | 16.1 |
| 2.5 | 6.35 | 5.77 | 4.70 | -0.08 | -0.32 | 0.28 | 0.00 | 0.00 | 0.00 | 0.00 | 0.00 | 0.00 | 2.368 | 0.000 | 0.00 | 16.4 |
| 2.6 | 6.52 | 5.91 | 4.77 | -0.07 | -0.33 | 0.30 | 0.00 | 0.00 | 0.00 | 0.00 | 0.00 | 0.00 | 2.394 | 0.000 | 0.00 | 16.8 |
| 2.7 | 6.73 | 6.08 | 4.84 | -0.06 | -0.34 | 0.32 | 0.00 | 0.00 | 0.00 | 0.00 | 0.00 | 0.00 | 2.426 | 0.000 | 0.00 | 17.2 |
| 2.8 | 7.00 | 6.29 | 4.92 | -0.03 | -0.35 | 0.35 | 0.00 | 0.00 | 0.00 | 0.00 | 0.00 | 0.00 | 2.464 | 0.000 | 0.00 | 17.7 |
| 2.9 | 7.39 | 6.57 | 5.03 | 0.01 | -0.36 | 0.40 | 0.00 | 0.00 | 0.00 | 0.00 | 0.00 | 0.00 | 2.516 | 0.000 | 0.00 | 18.4 |
| 3.0 | 8.18 | 7.08 | 5.18 | 0.15 | -0.35 | 0.49 | 0.00 | 0.00 | 0.00 | 0.00 | 0.00 | 0.00 | 2.610 | 0.000 | 0.00 | 19.6 |
| 3.1 | 9.13 | 7.71 | 5.37 | 0.39 | -0.38 | 0.55 | 2.51 | 1.25 | 0.20 | 0.78 | 0.10 | 0.26 | 2.732 | 0.242 | 7.60 | 21.6 |
| 3.2 | 6.59 | 6.68 | 5.34 | -0.54 | -0.42 | 0.44 | 2.16 | 1.08 | 0.24 | 0.41 | 0.16 | 0.23 | 2.502 | 0.232 | 7.51 | 18.8 |
| 3.3 | 7.04 | 7.33 | 5.61 | -0.32 | -0.58 | 0.58 | 0.89 | 0.81 | 0.33 | 0.23 | 0.18 | 0.30 | 2.584 | 0.131 | 4.38 | 19.5 |
| 3.4 | 7.83 | 7.57 | 5.51 | -0.38 | -0.73 | 0.36 | 1.03 | 1.37 | 0.64 | 0.25 | 0.08 | 0.57 | 2.647 | 0.192 | 6.61 | 20.4 |
| 3.5 | 8.27 | 7.65 | 5.42 | -0.47 | -0.79 | 0.12 | 1.41 | 1.56 | 0.60 | 0.22 | -0.08 | 0.41 | 2.676 | 0.222 | 7.88 | 20.8 |
| 3.6 | 8.76 | 8.13 | 5.52 | -0.44 | -0.76 | 0.15 | 1.71 | 1.73 | 0.53 | 0.08 | -0.17 | 0.21 | 2.743 | 0.241 | 8.81 | 21.7 |
| 3.7 | 9.18 | 8.63 | 5.64 | -0.35 | -0.75 | 0.27 | 2.56 | 2.57 | 0.56 | 0.24 | -0.23 | 0.12 | 2.816 | 0.337 | 12.62 | 22.9 |
| 3.8 | 8.93 | 8.25 | 5.93 | -0.79 | -0.84 | 0.48 | 3.00 | 3.51 | 0.54 | 0.47 | -0.26 | 0.14 | 2.807 | 0.419 | 16.12 | 23.3 |
| 3.9 | 9.16 | 8.37 | 6.17 | -1.19 | -0.86 | 0.67 | 4.08 | 4.66 | 1.18 | -0.22 | -0.57 | 0.42 | 2.869 | 0.576 | 22.78 | 24.6 |
| 4.0 | 8.41 | 6.68 | 5.80 | -0.43 | -0.51 | 0.36 | 4.17 | 4.97 | 1.14 | -0.09 | -0.57 | 0.78 | 2.713 | 0.632 | 25.62 | 23.5 |
| 4.1 | 8.15 | 5.79 | 5.83 | -0.86 | -0.59 | 0.02 | 3.80 | 4.48 | 1.12 | -0.03 | -0.28 | 0.59 | 2.635 | 0.594 | 24.68 | 22.5 |
| 4.2 | 9.84 | 6.73 | 6.18 | -1.30 | -0.78 | 0.23 | 4.47 | 4.16 | 1.23 | -0.58 | -0.43 | 0.52 | 2.815 | 0.583 | 24.83 | 24.1 |
| 4.3 | 8.72 | 5.64 | 6.06 | -0.60 | -0.59 | 0.05 | 6.57 | 5.08 | 1.54 | -1.39 | -0.68 | 0.66 | 2.731 | 0.805 | 35.09 | 24.8 |
| 4.4 | 8.54 | 5.28 | 6.26 | 0.10 | -0.42 | -0.10 | 6.29 | 4.31 | 1.55 | -0.90 | -0.36 | 0.41 | 2.694 | 0.752 | 33.52 | 24.2 |
| 4.5 | 7.74 | 5.58 | 5.99 | 0.19 | -0.76 | 0.02 | 7.94 | 3.71 | 1.80 | -0.75 | -0.28 | 0.24 | 2.672 | 0.839 | 38.25 | 24.4 |
| 4.6 | 5.83 | 6.34 | 6.19 | -0.05 | -0.91 | 0.12 | 8.01 | 4.71 | 1.66 | -0.22 | -0.49 | 0.55 | 2.636 | 0.910 | 42.41 | 25.3 |
| 4.7 | 5.51 | 5.79 | 6.50 | -0.15 | -1.05 | 0.08 | 6.77 | 4.87 | 1.63 | -0.40 | -0.57 | 0.27 | 2.582 | 0.857 | 40.82 | 24.4 |
| 4.8 | 5.97 | 5.01 | 6.53 | -0.07 | -1.13 | 0.06 | 6.45 | 5.21 | 2.36 | -0.68 | -0.85 | 0.51 | 2.580 | 0.905 | 44.04 | 24.5 |
| 4.9 | 7.32 | 5.39 | 6.72 | 0.42 | -1.40 | -0.11 | 7.08 | 4.55 | 2.30 | -0.41 | -1.11 | 0.34 | 2.688 | 0.864 | 42.91 | 24.9 |
| 5.0 | 5.45 | 5.36 | 7.14 | -0.25 | -0.99 | 0.02 | 9.83 | 5.86 | 3.02 | -0.05 | -1.85 | 0.22 | 2.704 | 1.153 | 58.44 | 28.3 |
| 5.1 | 4.35 | 5.24 | 6.41 | -0.30 | -0.53 | 0.14 | 7.88 | 5.54 | 3.44 | -0.47 | -1.59 | 0.22 | 2.557 | 1.099 | 56.80 | 26.5 |
| 5.2 | 4.50 | 5.09 | 6.25 | -0.10 | -0.55 | 0.13 | 9.57 | 6.94 | 3.95 | -0.20 | -2.10 | 0.16 | 2.637 | 1.293 | 68.17 | 29.1 |
| 5.3 | 2.69 | 3.96 | 6.35 | -0.51 | -0.17 | 0.41 | 9.52 | 5.82 | 3.87 | -0.75 | -1.97 | 0.49 | 2.456 | 1.304 | 70.04 | 28.4 |
| 5.4 | 0.87 | 3.22 | 5.76 | 0.03 | 0.53 | 0.37 | 10.03 | 7.33 | 5.17 | -1.05 | -2.59 | 0.93 | 2.396 | 1.568 | 85.80 | 31.7 |
| 5.5 | -0.71 | 1.38 | 4.50 | 0.05 | 1.12 | 0.11 | 7.33 | 5.53 | 4.04 | -0.63 | -1.57 | 0.90 | 1.951 | 1.444 | 80.47 | 29.2 |
| 5.6 | 1.04 | 3.08 | 5.70 | -0.08 | 0.68 | -0.12 | 6.84 | 4.64 | 4.15 | -1.12 | -1.56 | 1.00 | 2.171 | 1.200 | 68.10 | 25.8 |
| 5.7 | -0.50 | 3.34 | 4.72 | 0.61 | 1.22 | -0.36 | 7.22 | 5.58 | 5.00 | -1.15 | -1.67 | 0.92 | 2.117 | 1.401 | 80.94 | 29.1 |
| 5.8 | -0.92 | 2.20 | 3.97 | 0.51 | 1.41 | -0.52 | 4.84 | 5.45 | 3.81 | -0.72 | -0.85 | 0.66 | 1.839 | 1.277 | 75.09 | 27.4 |
| 5.9 | 0.63 | 2.43 | 4.87 | 0.79 | 1.06 | -0.56 | 4.36 | 5.30 | 3.56 | -0.58 | -0.61 | 0.50 | 1.972 | 1.117 | 66.80 | 24.5 |
| 6.0 | 0.50 | 1.97 | 5.08 | 0.61 | 1.08 | -0.45 | 4.79 | 5.49 | 4.13 | -0.37 | -0.44 | 0.41 | 1.992 | 1.206 | 73.32 | 26.2 |
| 6.1 | 0.76 | 1.42 | 4.91 | 0.88 | 0.72 | -0.37 | 3.84 | 4.78 | 4.34 | -0.41 | -0.36 | 0.19 | 1.909 | 1.131 | 69.91 | 24.1 |
| 6.2 | 1.39 | 1.72 | 5.21 | 0.84 | 0.36 | -0.48 | 4.81 | 5.14 | 5.34 | -0.06 | -0.72 | 0.06 | 2.071 | 1.230 | 77.32 | 25.9 |
| 6.3 | 0.65 | 1.14 | 3.86 | 0.69 | 0.76 | -0.04 | 4.48 | 4.78 | 5.28 | 0.09 | -0.98 | 0.28 | 1.882 | 1.289 | 82.29 | 25.7 |
| 6.4 | 1.33 | 0.95 | 3.61 | 0.55 | 1.21 | -0.23 | 4.20 | 4.01 | 4.84 | 0.17 | -0.92 | 0.46 | 1.835 | 1.185 | 76.85 | 23.6 |
| 6.5 | 0.57 | 0.81 | 2.96 | 0.35 | 1.51 | -0.31 | 5.00 | 3.93 | 5.20 | 0.38 | -0.52 | 0.37 | 1.786 | 1.319 | 86.92 | 26.3 |
| 6.6 | 0.44 | 1.43 | 3.46 | -0.01 | 1.09 | -0.43 | 4.11 | 3.05 | 4.00 | 0.09 | -0.18 | 0.31 | 1.717 | 1.083 | 72.46 | 21.7 |
| 6.7 | -0.10 | 1.48 | 3.23 | 0.38 | 1.19 | -0.37 | 4.00 | 3.57 | 4.79 | -0.30 | -0.30 | 0.43 | 1.722 | 1.196 | 81.22 | 24.2 |
| 6.8 | 0.68 | 2.01 | 3.45 | 0.22 | 1.04 | -0.43 | 3.11 | 3.11 | 4.33 | -0.03 | 0.16 | 0.23 | 1.749 | 1.006 | 69.34 | 20.1 |
| 6.9 | 0.79 | 2.13 | 3.29 | 0.43 | 0.80 | -0.35 | 3.53 | 3.70 | 4.66 | -0.25 | 0.09 | 0.30 | 1.808 | 1.096 | 76.66 | 21.6 |
| 7.0 | 0.48 | 1.61 | 2.80 | 0.47 | 0.72 | -0.57 | 3.48 | 4.12 | 4.78 | -0.07 | -0.07 | 0.43 | 1.741 | 1.184 | 84.03 | 23.1 |
| 7.1 | 0.86 | 1.56 | 2.66 | 0.45 | 0.78 | -0.56 | 3.06 | 3.66 | 4.66 | 0.00 | -0.15 | 0.03 | 1.710 | 1.109 | 79.81 | 21.2 |
| 7.2 | 1.39 | 1.79 | 2.85 | 0.50 | 0.98 | -0.40 | 3.26 | 3.72 | 4.70 | -0.02 | -0.19 | 0.15 | 1.787 | 1.089 | 79.46 | 21.0 |
| 7.3 | 1.62 | 2.00 | 2.93 | 0.59 | 0.95 | -0.35 | 3.43 | 3.46 | 4.20 | 0.18 | 0.13 | 0.15 | 1.799 | 1.027 | 76.02 | 20.0 |
| 7.4 | 1.24 | 1.85 | 2.67 | 0.37 | 0.78 | -0.46 | 4.16 | 4.48 | 5.16 | 0.30 | 0.25 | 0.22 | 1.858 | 1.237 | 92.81 | 24.0 |
| 7.5 | 0.29 | 0.81 | 1.76 | 0.36 | 0.79 | -0.45 | 3.76 | 3.79 | 4.19 | 0.15 | 0.30 | 0.25 | 1.578 | 1.240 | 94.24 | 24.1 |
| 7.6 | 0.83 | 1.33 | 2.61 | 0.21 | 0.60 | -0.57 | 3.23 | 3.31 | 3.63 | 0.15 | 0.25 | 0.14 | 1.633 | 1.038 | 79.93 | 19.6 |
| 7.7 | 0.82 | 1.47 | 2.86 | 0.41 | 0.61 | -0.74 | 3.40 | 3.73 | 4.28 | 0.07 | 0.18 | 0.00 | 1.716 | 1.108 | 86.48 | 21.6 |
| 7.8 | 0.58 | 1.10 | 2.49 | 0.40 | 0.54 | -0.59 | 3.14 | 3.46 | 4.25 | 0.12 | 0.15 | -0.27 | 1.622 | 1.114 | 88.08 | 21.4 |
| 7.9 | 0.67 | 1.10 | 2.59 | 0.52 | 0.57 | -0.12 | 2.72 | 3.07 | 3.95 | 0.27 | 0.11 | -0.26 | 1.582 | 1.026 | 82.11 | 19.4 |
| 8.0 | 1.11 | 1.66 | 2.82 | 0.37 | 0.66 | -0.14 | 2.86 | 3.29 | 4.49 | 0.46 | 0.31 | -0.02 | 1.713 | 1.035 | 83.91 | 19.2 |
| 8.1 | 0.94 | 1.24 | 2.50 | 0.24 | 0.47 | -0.20 | 3.12 | 3.53 | 4.56 | 0.52 | 0.31 | 0.11 | 1.675 | 1.116 | 91.59 | 20.7 |
| 8.2 | 0.78 | 0.96 | 2.30 | 0.02 | 0.42 | -0.31 | 3.10 | 3.48 | 4.91 | 0.51 | 0.35 | 0.29 | 1.644 | 1.166 | 96.87 | 21.5 |
| 8.3 | 0.87 | 1.15 | 2.25 | 0.00 | 0.38 | -0.35 | 2.97 | 3.29 | 4.84 | 0.38 | 0.15 | 0.16 | 1.642 | 1.127 | 94.85 | 20.5 |
| 8.4 | 1.00 | 1.13 | 2.07 | -0.09 | 0.57 | -0.49 | 2.97 | 3.26 | 4.83 | 0.32 | 0.06 | 0.26 | 1.635 | 1.127 | 95.97 | 20.5 |
| 8.5 | 0.96 | 1.03 | 1.69 | -0.02 | 0.63 | -0.82 | 3.10 | 3.18 | 4.98 | 0.23 | 0.25 | 0.18 | 1.609 | 1.167 | 100.50 | 21.4 |
| 8.6 | 0.96 | 1.33 | 1.81 | -0.03 | 0.53 | -0.90 | 2.95 | 2.99 | 4.70 | 0.20 | 0.35 | -0.17 | 1.607 | 1.103 | 96.13 | 20.2 |
| 8.7 | 0.65 | 0.90 | 1.09 | -0.13 | 0.55 | -0.53 | 3.41 | 3.82 | 5.42 | 0.30 | 0.45 | -0.49 | 1.611 | 1.309 | 115.42 | 24.6 |
| 8.8 | 0.79 | 0.95 | 1.14 | 0.00 | 0.41 | -0.45 | 2.99 | 3.19 | 4.48 | 0.18 | 0.40 | -0.23 | 1.523 | 1.166 | 104.03 | 21.3 |
| 8.9 | 0.66 | 0.63 | 1.03 | -0.08 | 0.52 | -0.43 | 3.13 | 3.39 | 4.82 | 0.29 | 0.46 | -0.32 | 1.521 | 1.242 | 112.04 | 23.2 |
| 9.0 | 0.48 | 0.45 | 0.48 | -0.17 | 0.32 | -0.40 | 3.00 | 3.07 | 4.63 | 0.14 | 0.50 | -0.34 | 1.426 | 1.251 | 114.10 | 23.4 |
| 9.1 | 0.54 | 0.79 | 1.02 | -0.11 | 0.40 | -0.44 | 2.86 | 2.67 | 4.11 | 0.05 | 0.44 | -0.42 | 1.430 | 1.123 | 103.62 | 20.5 |
| 9.2 | 0.55 | 0.95 | 0.96 | 0.05 | 0.34 | -0.24 | 3.09 | 3.19 | 4.98 | 0.05 | 0.66 | -0.52 | 1.526 | 1.229 | 114.60 | 22.5 |
| 9.3 | 0.16 | 0.38 | 0.06 | 0.01 | 0.14 | -0.02 | 2.86 | 3.00 | 4.73 | 0.19 | 0.64 | -0.42 | 1.367 | 1.290 | 121.64 | 24.4 |
| 9.4 | 0.33 | 0.73 | 0.31 | -0.01 | 0.08 | -0.07 | 2.52 | 2.52 | 3.93 | 0.17 | 0.52 | -0.18 | 1.319 | 1.134 | 108.00 | 20.5 |
| 9.5 | 0.48 | 0.94 | 0.51 | -0.05 | -0.07 | -0.26 | 2.63 | 2.86 | 4.14 | 0.26 | 0.51 | -0.05 | 1.399 | 1.147 | 110.44 | 20.5 |
| 9.6 | 0.21 | 0.26 | -0.13 | -0.25 | -0.06 | -0.35 | 2.48 | 2.87 | 4.01 | 0.22 | 0.27 | -0.16 | 1.272 | 1.227 | 119.38 | 23.4 |
| 9.7 | 0.50 | 0.59 | 0.41 | -0.18 | 0.14 | -0.33 | 2.29 | 2.40 | 3.64 | 0.06 | 0.28 | -0.30 | 1.288 | 1.077 | 105.92 | 19.3 |
| 9.8 | 0.49 | 0.76 | 0.08 | -0.16 | 0.02 | -0.36 | 2.42 | 2.51 | 4.03 | 0.08 | 0.41 | -0.42 | 1.316 | 1.136 | 112.83 | 20.5 |
| 9.9 | 0.39 | 0.71 | 0.10 | -0.17 | 0.11 | -0.14 | 2.44 | 2.83 | 4.04 | 0.12 | 0.30 | -0.60 | 1.328 | 1.168 | 117.20 | 21.3 |
| 10.0 | 0.50 | 0.55 | 0.11 | -0.22 | 0.17 | -0.02 | 2.21 | 2.63 | 3.77 | 0.00 | 0.38 | -0.45 | 1.281 | 1.121 | 113.63 | 20.3 |
| 10.1 | 0.57 | 0.51 | -0.23 | -0.10 | -0.03 | -0.03 | 2.25 | 2.35 | 3.61 | -0.01 | 0.46 | -0.30 | 1.232 | 1.111 | 113.69 | 20.2 |
| 10.2 | 0.43 | 0.54 | -0.34 | -0.16 | -0.06 | -0.13 | 2.25 | 2.30 | 3.73 | 0.09 | 0.26 | -0.34 | 1.220 | 1.130 | 116.82 | 20.8 |
| 10.3 | 0.64 | 0.74 | -0.57 | -0.23 | 0.04 | -0.08 | 2.12 | 2.21 | 3.50 | 0.00 | 0.29 | -0.40 | 1.203 | 1.085 | 113.27 | 19.8 |
| 10.4 | 0.51 | 0.77 | -0.69 | -0.19 | -0.01 | 0.00 | 2.28 | 2.37 | 2.99 | -0.05 | 0.34 | -0.42 | 1.172 | 1.085 | 114.33 | 20.5 |
| 10.5 | 0.59 | 0.69 | -0.37 | -0.18 | -0.06 | 0.06 | 2.14 | 2.46 | 2.81 | -0.16 | 0.28 | -0.43 | 1.181 | 1.046 | 111.30 | 19.2 |
| 10.6 | 0.47 | 0.48 | -0.47 | -0.08 | -0.03 | 0.17 | 2.23 | 2.31 | 2.98 | -0.16 | 0.33 | -0.39 | 1.156 | 1.084 | 116.51 | 20.3 |
| 10.7 | 0.65 | 0.82 | -0.37 | -0.06 | -0.06 | 0.20 | 2.16 | 2.22 | 2.75 | -0.13 | 0.29 | -0.29 | 1.177 | 1.009 | 109.43 | 18.3 |
| 10.8 | 0.50 | 0.73 | -0.46 | -0.01 | -0.10 | 0.19 | 2.08 | 2.27 | 2.44 | -0.15 | 0.22 | -0.23 | 1.126 | 1.006 | 110.09 | 18.9 |
| 10.9 | 0.66 | 0.68 | -0.17 | 0.05 | -0.04 | 0.19 | 2.01 | 2.23 | 2.38 | -0.11 | 0.13 | -0.18 | 1.146 | 0.962 | 106.23 | 17.4 |
| 11.0 | 0.58 | 0.64 | -0.21 | 0.02 | 0.04 | 0.18 | 1.97 | 2.02 | 2.41 | -0.07 | 0.19 | -0.11 | 1.117 | 0.955 | 106.46 | 17.3 |
| 11.1 | 0.69 | 0.85 | -0.30 | 0.02 | -0.02 | 0.19 | 2.10 | 2.21 | 2.52 | -0.07 | 0.28 | -0.10 | 1.168 | 0.976 | 109.80 | 17.7 |
| 11.2 | 0.66 | 0.93 | -0.21 | 0.06 | -0.03 | 0.15 | 1.99 | 2.21 | 2.10 | -0.02 | 0.19 | 0.01 | 1.142 | 0.919 | 104.33 | 16.7 |
| 11.3 | 0.75 | 0.76 | -0.08 | -0.03 | -0.02 | 0.00 | 1.95 | 2.23 | 2.11 | 0.03 | 0.27 | -0.05 | 1.146 | 0.915 | 104.79 | 16.1 |
| 11.4 | 0.85 | 0.89 | 0.05 | -0.02 | -0.05 | 0.06 | 2.05 | 2.35 | 2.24 | 0.02 | 0.26 | -0.14 | 1.202 | 0.921 | 106.42 | 15.9 |
| 11.5 | 0.69 | 0.65 | -0.12 | -0.09 | -0.10 | 0.12 | 2.07 | 2.30 | 2.06 | -0.02 | 0.23 | -0.10 | 1.138 | 0.943 | 109.96 | 17.1 |
| 11.6 | 0.75 | 0.65 | 0.08 | -0.06 | -0.01 | 0.05 | 2.15 | 2.28 | 2.12 | -0.14 | 0.24 | 0.00 | 1.170 | 0.934 | 109.77 | 16.4 |
| 11.7 | 0.71 | 0.65 | 0.04 | 0.02 | -0.09 | 0.04 | 2.13 | 2.25 | 2.11 | -0.12 | 0.30 | -0.08 | 1.158 | 0.934 | 110.73 | 16.3 |
| 11.8 | 0.69 | 0.62 | 0.00 | 0.02 | -0.16 | 0.00 | 2.29 | 2.22 | 2.11 | -0.08 | 0.31 | -0.03 | 1.160 | 0.952 | 113.80 | 16.8 |
| 11.9 | 0.57 | 0.66 | 0.07 | 0.02 | -0.24 | 0.01 | 2.08 | 2.01 | 1.88 | -0.06 | 0.21 | -0.10 | 1.111 | 0.895 | 107.97 | 15.7 |
| 12.0 | 0.60 | 0.80 | 0.25 | 0.04 | -0.23 | 0.03 | 2.13 | 2.10 | 1.99 | -0.13 | 0.15 | -0.12 | 1.161 | 0.894 | 108.76 | 15.3 |
| 12.1 | 0.58 | 0.82 | 0.20 | 0.11 | -0.20 | 0.08 | 1.88 | 2.05 | 1.95 | -0.14 | 0.06 | -0.05 | 1.132 | 0.866 | 106.16 | 14.8 |
| 12.2 | 0.74 | 0.80 | 0.32 | 0.12 | -0.14 | -0.02 | 2.03 | 2.38 | 2.06 | 0.02 | 0.10 | -0.09 | 1.197 | 0.901 | 111.47 | 15.3 |
| 12.3 | 0.60 | 0.66 | 0.15 | 0.12 | -0.16 | 0.07 | 2.04 | 2.23 | 2.00 | -0.01 | 0.04 | -0.07 | 1.142 | 0.914 | 113.90 | 16.0 |
| 12.4 | 0.74 | 0.58 | 0.26 | 0.04 | -0.12 | -0.01 | 2.17 | 2.30 | 2.22 | 0.02 | 0.02 | -0.06 | 1.187 | 0.940 | 118.15 | 16.4 |
| 12.5 | 0.55 | 0.64 | 0.05 | 0.01 | -0.09 | 0.01 | 2.08 | 2.05 | 2.01 | -0.03 | 0.05 | -0.10 | 1.118 | 0.916 | 116.07 | 16.3 |
| 12.6 | 0.60 | 0.82 | 0.13 | 0.05 | -0.08 | -0.02 | 2.08 | 2.14 | 1.96 | -0.04 | 0.05 | -0.09 | 1.149 | 0.896 | 114.47 | 15.6 |
| 12.7 | 0.57 | 0.81 | 0.15 | 0.05 | -0.09 | 0.05 | 2.08 | 2.37 | 1.99 | -0.09 | 0.09 | -0.10 | 1.165 | 0.921 | 118.55 | 16.1 |
| 12.8 | 0.49 | 0.43 | 0.09 | 0.17 | -0.13 | 0.04 | 1.96 | 2.37 | 2.01 | -0.11 | 0.01 | -0.16 | 1.113 | 0.949 | 123.17 | 17.1 |
| 12.9 | 0.56 | 0.47 | -0.05 | 0.20 | -0.08 | 0.09 | 1.96 | 2.12 | 1.89 | 0.02 | -0.01 | 0.01 | 1.083 | 0.920 | 120.27 | 17.0 |
| 13.0 | 0.61 | 0.66 | 0.10 | 0.19 | -0.07 | 0.01 | 2.04 | 2.23 | 1.85 | 0.04 | 0.01 | -0.08 | 1.130 | 0.904 | 119.15 | 16.0 |
| 13.5 | 0.50 | 0.35 | 0.12 | -0.01 | 0.08 | -0.01 | 2.08 | 2.19 | 1.73 | 0.16 | 0.08 | 0.02 | 1.084 | 0.922 | 126.19 | 16.7 |
| 14.0 | 0.31 | 0.15 | 0.08 | -0.06 | -0.09 | 0.04 | 2.03 | 1.99 | 1.80 | 0.16 | 0.05 | -0.10 | 1.031 | 0.940 | 133.38 | 17.7 |
| 14.5 | -0.01 | 0.08 | 0.10 | -0.05 | -0.04 | 0.09 | 2.14 | 2.13 | 1.75 | -0.09 | 0.02 | -0.02 | 1.016 | 0.988 | 145.19 | 19.4 |
| 15.0 | -0.09 | -0.09 | -0.04 | -0.01 | -0.09 | 0.07 | 1.64 | 1.71 | 1.40 | -0.04 | 0.01 | 0.00 | 0.869 | 0.911 | 138.46 | 19.6 |
| 15.5 | 0.07 | 0.05 | 0.14 | 0.02 | -0.10 | 0.10 | 1.54 | 1.60 | 1.39 | -0.02 | 0.00 | 0.02 | 0.894 | 0.844 | 132.63 | 16.9 |
| 16.0 | -0.02 | 0.02 | 0.06 | 0.04 | -0.12 | 0.06 | 1.45 | 1.50 | 1.39 | 0.01 | 0.01 | 0.04 | 0.856 | 0.844 | 136.92 | 17.7 |
| 16.5 | -0.04 | -0.05 | 0.03 | 0.04 | -0.08 | 0.00 | 1.31 | 1.32 | 1.26 | 0.02 | 0.00 | 0.05 | 0.798 | 0.813 | 135.93 | 18.1 |
| 17.0 | -0.04 | -0.15 | 0.00 | 0.02 | -0.08 | -0.03 | 1.27 | 1.23 | 1.18 | -0.04 | -0.08 | -0.04 | 0.763 | 0.804 | 138.61 | 18.9 |
| 17.5 | -0.08 | -0.07 | -0.02 | 0.02 | -0.04 | 0.00 | 1.17 | 1.11 | 1.05 | 0.03 | -0.09 | -0.03 | 0.726 | 0.764 | 135.53 | 18.6 |
| 18.0 | -0.01 | -0.03 | 0.02 | 0.00 | 0.00 | 0.06 | 1.00 | 1.04 | 0.91 | 0.03 | -0.03 | -0.01 | 0.698 | 0.703 | 128.19 | 17.3 |
| 18.5 | -0.01 | -0.09 | 0.06 | -0.04 | 0.01 | 0.00 | 0.92 | 0.95 | 0.89 | 0.02 | -0.03 | -0.02 | 0.674 | 0.682 | 127.91 | 17.5 |
| 19.0 | 0.06 | 0.04 | 0.14 | -0.02 | 0.03 | 0.04 | 0.90 | 0.82 | 0.80 | 0.00 | -0.01 | -0.03 | 0.679 | 0.616 | 118.69 | 15.1 |
| 19.5 | 0.02 | 0.06 | 0.14 | 0.01 | 0.01 | 0.03 | 0.78 | 0.82 | 0.80 | -0.02 | -0.02 | 0.03 | 0.662 | 0.602 | 119.02 | 15.3 |
| 20.0 | 0.07 | 0.06 | 0.14 | 0.00 | -0.01 | 0.00 | 0.72 | 0.75 | 0.79 | -0.03 | -0.01 | 0.03 | 0.652 | 0.580 | 117.51 | 15.0 |
| 20.5 | 0.06 | 0.06 | 0.08 | 0.00 | 0.01 | 0.01 | 0.68 | 0.68 | 0.75 | -0.01 | 0.00 | -0.01 | 0.622 | 0.563 | 117.05 | 15.6 |
| 21.0 | 0.10 | 0.12 | 0.12 | -0.02 | 0.01 | 0.02 | 0.57 | 0.60 | 0.65 | -0.01 | -0.01 | -0.01 | 0.603 | 0.504 | 107.22 | 14.6 |
| 21.5 | 0.10 | 0.13 | 0.10 | -0.01 | 0.02 | 0.01 | 0.53 | 0.57 | 0.58 | 0.00 | 0.00 | 0.03 | 0.584 | 0.479 | 104.34 | 14.7 |
| 22.0 | 0.14 | 0.16 | 0.15 | -0.01 | 0.00 | 0.00 | 0.51 | 0.54 | 0.52 | 0.01 | 0.00 | 0.02 | 0.589 | 0.444 | 98.93 | 13.4 |
| 22.5 | 0.18 | 0.17 | 0.17 | -0.02 | 0.00 | 0.00 | 0.45 | 0.48 | 0.45 | -0.02 | -0.01 | -0.01 | 0.577 | 0.400 | 91.29 | 12.8 |
| 23.0 | 0.21 | 0.20 | 0.23 | 0.01 | 0.00 | 0.01 | 0.44 | 0.44 | 0.43 | 0.00 | 0.01 | 0.00 | 0.591 | 0.370 | 86.18 | 11.4 |
| 23.5 | 0.26 | 0.24 | 0.26 | 0.02 | 0.00 | 0.01 | 0.39 | 0.40 | 0.38 | 0.01 | 0.01 | 0.00 | 0.599 | 0.326 | 77.60 | 10.0 |
| 24.0 | 0.28 | 0.25 | 0.29 | -0.01 | 0.00 | 0.01 | 0.34 | 0.35 | 0.36 | 0.01 | 0.00 | 0.01 | 0.600 | 0.292 | 71.12 | 9.3 |
| 24.5 | 0.28 | 0.27 | 0.28 | 0.00 | 0.00 | 0.00 | 0.32 | 0.32 | 0.34 | 0.00 | 0.01 | 0.01 | 0.594 | 0.275 | 68.18 | 9.2 |
| 25.0 | 0.31 | 0.29 | 0.30 | -0.01 | -0.01 | -0.01 | 0.30 | 0.30 | 0.33 | 0.00 | 0.00 | 0.00 | 0.604 | 0.254 | 64.44 | 8.4 |

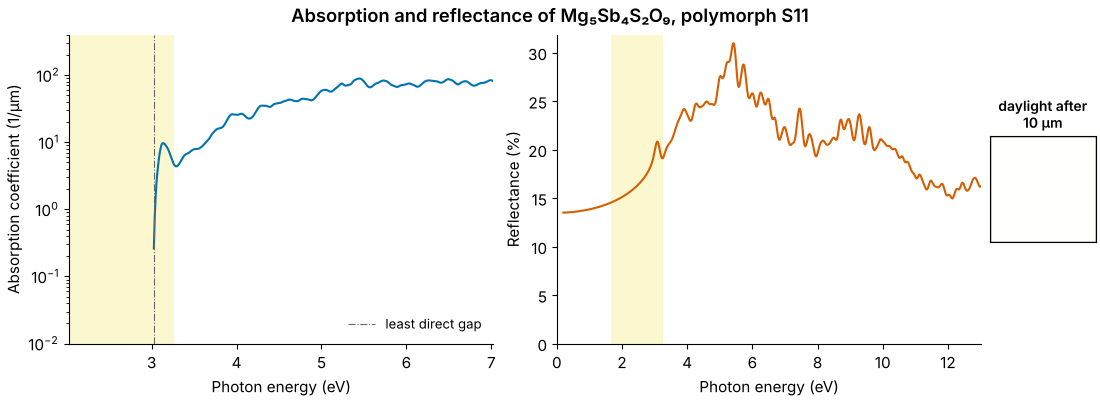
The absorption coefficient of the mean permittivity (left), and the reflectance face on as a mean over polarisations, smoothed by 0.05 eV (middle), moved up by 0.53 eV to HSE06's gap. Yellow marks the visible range. The square is the colour of daylight after 10 µm of the crystal, with no loss to reflection.

Daylight that has passed 10 µm of the crystal has the CIELAB coordinates L* 100, a* 0, b* 1, which is colourless. With no shift it has L* 97, a* -22, b* 123, which is yellow. Daylight and the eye are the CIE's standards, D65 and the observer of 1931. Excitons, which are left out, absorb below the gap, and so could colour it.

These are the most prominent peaks of the mean ε₂ between bands below 13 eV, after smoothing by 0.1 eV. The shares are those of the transitions within 0.25 eV of each, by the shells on which they start and end.

| Energy (eV) | ε₂ | Largest shares |
| --- | --- | --- |
| 5.34 | 6.73 | O p → Sb p 24%, O p → O p 13% and S p → Sb p 12% |

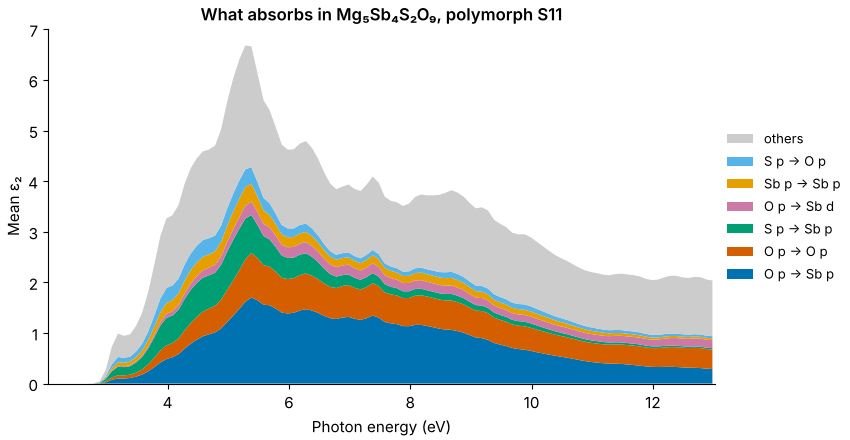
The mean ε₂, moved up by 0.53 eV to HSE06's gap, smoothed by 0.1 eV and split by the shells on which its transitions start and end. The shares are those at the coarser mesh's points, by the states' weights in the atoms' spheres.

#### Energy loss and films

A fast electron loses energy in proportion to −Im(1/ε), which peaks at a plasmon, where ε₁ passes through zero. A peak at which ε₁ stays far from zero comes from transitions between bands, and the main plasmon can lie above the range shown. Local fields, which are left out, move such peaks, and transitions above 30 eV count here only by their static part.

A free-standing film of thickness d passes the share |(1 − r²) e^(iδ) / (1 − r² e^(2iδ))|² of the light, with r = (√ε − 1)/(√ε + 1) and δ = 2π √ε d/λ. The table gives it in %, for the mean permittivity.

| Wavelength (nm) | 50 nm | 200 nm | 1000 nm |
| --- | --- | --- | --- |
| 193 | 1.7 | 0.0 | 0.0 |
| 248 | 3.3 | 0.0 | 0.0 |
| 355 | 43.6 | 14.4 | 0.0 |
| 405 | 44.9 | 32.1 | 3.2 |
| 486 | 51.0 | 98.5 | 74.8 |
| 589 | 56.8 | 54.5 | 74.4 |
| 656 | 60.7 | 58.3 | 92.3 |
| 1064 | 78.3 | 83.0 | 89.2 |
| 1550 | 88.1 | 58.4 | 81.3 |
| 2500 | 95.0 | 63.5 | 71.5 |

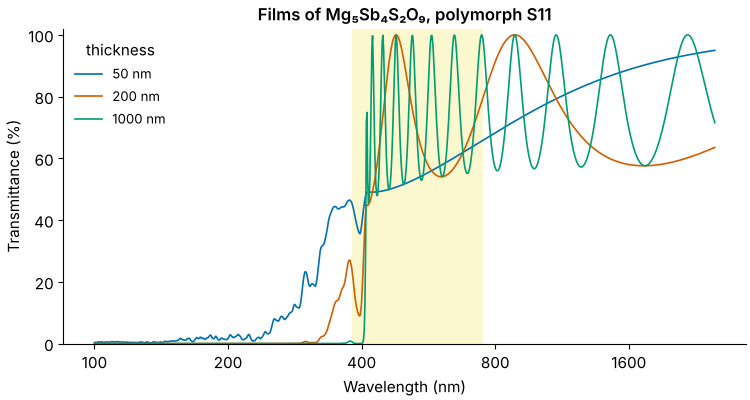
The transmittance of free-standing films of fine grains, with their interference fringes, moved up by 0.53 eV to HSE06's gap. Yellow marks the visible range.

#### Refractive index

Under the gap the principal indices are the roots of the tensor's eigenvalues, and the birefringence is the greatest less the least. The lattice's part, which lowers the index in the infrared, is left out.

| Wavelength (nm) | Least | Middle | Greatest | Mean | Birefringence |
| --- | --- | --- | --- | --- | --- |
| 486 | 2.148 | 2.424 | 2.553 | 2.375 | 0.404 |
| 589 | 2.099 | 2.322 | 2.441 | 2.287 | 0.342 |
| 656 | 2.082 | 2.289 | 2.404 | 2.258 | 0.322 |
| 1064 | 2.042 | 2.217 | 2.324 | 2.194 | 0.282 |
| 1550 | 2.030 | 2.197 | 2.301 | 2.176 | 0.271 |
| 2500 | 2.024 | 2.187 | 2.290 | 2.167 | 0.265 |
| 5000 | 2.021 | 2.182 | 2.284 | 2.163 | 0.263 |

The Abbe number is (n₅₈₉ − 1)/(n₄₈₆ − n₆₅₆) = 1.2874/0.11680 = 11. Infrared phonons and excitons, which are missing, would both lower it.

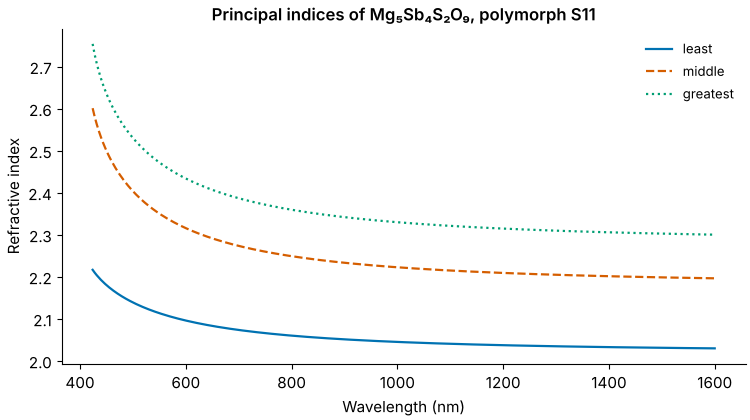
The three principal refractive indices where the crystal doesn't absorb by direct transitions, moved up by 0.53 eV to HSE06's gap. The lattice's part is left out.

Up to 2.27 eV the mean permittivity fits Sellmeier's form n² = 2.6911 + 1.9913 λ²/(λ² − 0.07725), with λ in µm, and misses by 4.6e-04 as a root mean square. From it come the group index, n − λ dn/dλ, and the dispersion of the group velocity, λ³/(2πc²) d²n/dλ². The lattice's part, which turns the dispersion negative in the infrared, is left out.

| Wavelength (nm) | Index | Group index | Dispersion (fs²/mm) |
| --- | --- | --- | --- |
| 589 | 2.292 | 2.612 | 1338 |
| 656 | 2.262 | 2.497 | 1028 |
| 1064 | 2.197 | 2.269 | 438 |
| 1550 | 2.179 | 2.210 | 269 |
| 2500 | 2.170 | 2.181 | 157 |

#### Excitons

The gap is indirect, so this is the exciton between the two band edges, and not the one that light makes directly. The band structure's run gave the edges' curvatures along x, y and z, as inverse masses in units of the free electron's: 0.829, 0.346, 0.283 for holes and 0.987, 0.168, 0.850 for electrons. Their means are 0.486 and 0.668, so the reduced mass is μ = 1/(0.486 + 0.668) = 0.866. With the electronic permittivity ε = 4.68, the hydrogen model binds an exciton by 13.606 eV × μ/ε² = 538 meV, at a radius of 0.529 Å × ε/μ = 2.9 Å. That radius is under 8 Å, the least at which the model is trusted here, so the number only says that the exciton is tightly bound.

#### As a solar absorber

A film of thickness d with a mirror behind it absorbs the share 1 − exp(−2αd) of each energy in the standard spectrum AM1.5G (ASTM G173, 1000 W/m²), which gives its short-circuit current J. Its dark current is taken as the emission of a perfect absorber with its gap of 2.8938 eV, without spin–orbit coupling, at 300 K: J₀ = 2πq (kT)³ (x² + 2x + 2) exp(−x)/(h³c²) = 8.49e-43 mA/cm², with q the electron's charge and x the gap over kT. So a weak edge lowers the current, and isn't allowed to raise the open-circuit voltage, V = kT ln(J/J₀ + 1)/q. The efficiency is the greatest power on the diode's curve, J × V × the fill factor, over the sunlight's. All the sunlight above the gap would give 2.5 mA/cm² and 5.9%, which is Shockley and Queisser's limit. Defects, reflection and transport are left out.

| Thickness (nm) | J (mA/cm²) | Share of the light above the gap (%) | V (V) | Fill factor | Efficiency (%) |
| --- | --- | --- | --- | --- | --- |
| 50 | 0.84 | 34 | 2.500 | 0.943 | 2.0 |
| 100 | 1.22 | 49 | 2.509 | 0.943 | 2.9 |
| 200 | 1.50 | 61 | 2.515 | 0.943 | 3.6 |
| 500 | 1.66 | 67 | 2.517 | 0.943 | 3.9 |
| 1000 | 1.69 | 68 | 2.518 | 0.943 | 4.0 |
| 2000 | 1.71 | 69 | 2.518 | 0.943 | 4.1 |
| 5000 | 1.72 | 69 | 2.518 | 0.943 | 4.1 |

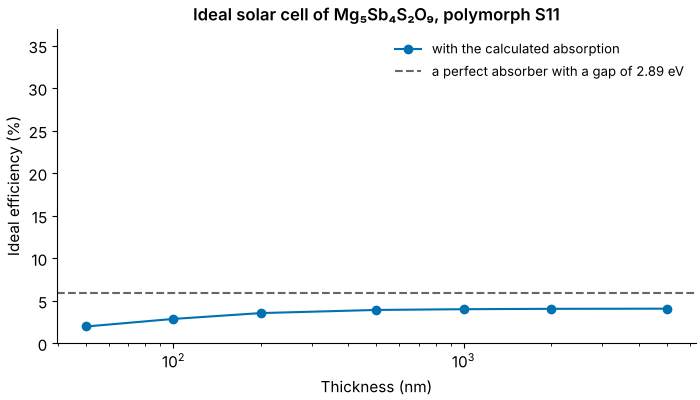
An ideal solar cell's efficiency against the film's thickness, with two passes of the light and a perfect absorber's dark current.

#### Error bars

Each value was found again from the coarser mesh's spectrum, and with the gap raised by its own error bar. Its error bar is the root of the sum of the two changes' squares. That covers the sampling of the Brillouin zone alone. The last column has each value with r²SCAN+rVV10's own gap, and so shows how much it hangs on the functional. Neither covers excitons, local fields or the lattice's motion.

|  | Finer mesh | Coarser mesh | Gap raised by its error bar | ± | With no shift |
| --- | --- | --- | --- | --- | --- |
| Mean electronic permittivity after the shift | 4.682 | 4.677 | 4.682 | 0.005 | 5.013 |
| Least principal permittivity | 4.082 | 4.081 | 4.082 | 0.001 | 4.315 |
| Greatest principal permittivity | 5.209 | 5.197 | 5.209 | 0.012 | 5.619 |
| Mean index at 589 nm | 2.2874 | 2.2853 | 2.2874 | 0.0021 | 2.4318 |
| Birefringence at 589 nm without local fields | 0.3417 | 0.3380 | 0.3417 | 0.0037 | 0.4308 |
| Abbe number | 11.0 | 11.2 | 11.0 | 0.1 | – |
| Energy at which absorption first reaches 1 per µm (eV) | 3.041 | 3.050 | 3.041 | 0.010 | 2.512 |
| Absorption 0.5 eV above the least direct gap (1/µm) | 7.93 | 6.13 | 7.93 | 1.80 | 6.67 |
| Absorption 1 eV above the least direct gap (1/µm) | 25.87 | 21.54 | 25.87 | 4.33 | 22.21 |
| Ideal solar efficiency of a 500 nm film (%) | 3.93 | 3.82 | 3.93 | 0.11 | 11.43 |
| Ideal solar efficiency of a 2 µm film (%) | 4.06 | 4.00 | 4.06 | 0.06 | 11.76 |
| Solar limit of a perfect absorber with the same gap (%) | 5.91 | 5.91 | 5.91 | 0.00 | 15.22 |
| Reflectance at 589 nm (%) | 15.32 | 15.29 | 15.32 | 0.03 | 17.37 |

The error bar of HSE06's gaps is the 0.0002 eV between its two meshes, and covers the mesh alone.

#### Limits

The least gap is 0.13 eV under the least direct one, and absorption between the two, which needs a phonon, is left out.

The shift rests on HSE06. Another hybrid can give another gap, which the error bars don't cover.

The exciton's radius is too small for the hydrogen model, so its binding is only a rough size.

Local fields differ between the axes, so they can change the birefringence by far more than its error bar here. A self-consistent response to a field includes them, and this spectrum doesn't.



Further known sources of error: the limited number of empty bands.

## Carrier masses of Mg5Sb4S2O9 (S11)

The bands are VASP's, in r²SCAN, with a Hubbard U where the polymorph has one.

The values are those of state S11, which stands for the polymorph.

### The bands

The cell, in Å, is the one relaxed in r²SCAN+rVV10, with 20 atoms. Tensors below are in its Cartesian frame, directions in square brackets are the nearest short multiples of its vectors, within 8°, and k-points are fractions of its reciprocal vectors.

```
    5.3617     0.0033    -0.0129
    2.6584     7.5765    -0.0168
    0.3416     2.6099     7.7367
```

The density was found in r²SCAN with spin–orbit coupling, in VASP, with plane waves to 500 eV on a 5×4×4 mesh. rVV10, which serves the forces, is left out.

VASP printed these iterations, with the energy, its change and the residuals:

```
       N       E                     dE             d eps       ncg     rms          rms(c)
DAV:   1    -0.233707221916E+03   -0.23371E+03   -0.73805E+00 49304   0.231E+01    0.350E+00
DAV:   2    -0.233562086435E+03    0.14514E+00   -0.83656E-01 50784   0.153E+01    0.254E+00
DAV:   3    -0.233436358952E+03    0.12573E+00   -0.95791E-01 55680   0.102E+01    0.119E+00
DAV:   4    -0.233430178210E+03    0.61807E-02   -0.14178E-01 54704   0.577E+00    0.943E-01
DAV:   5    -0.233422773763E+03    0.74044E-02   -0.14082E-02 53472   0.125E+00    0.577E-01
DAV:   6    -0.233420607327E+03    0.21664E-02   -0.33992E-02 55264   0.123E+00    0.265E-01
DAV:   7    -0.233419569927E+03    0.10374E-02   -0.69283E-03 55456   0.103E+00    0.103E-01
DAV:   8    -0.233419548267E+03    0.21660E-04   -0.67755E-04 33432   0.372E-01    0.354E-02
DAV:   9    -0.233419553450E+03   -0.51827E-05   -0.23573E-04 25836   0.189E-01    0.219E-02
DAV:  10    -0.233419551057E+03    0.23930E-05   -0.40973E-05 21168   0.177E-01    0.817E-03
DAV:  11    -0.233419552925E+03   -0.18687E-05   -0.33370E-05 20988   0.164E-01
   1 F= -.23341955E+03 E0= -.23341955E+03  d E =-.659958E-17  mag=     0.0000     0.0000    -0.0000
```

Transport needs the bands' slopes within a few kT of each edge, which a uniform mesh smooths over where a valley is narrow. So the levels were found on an 8×6×6 mesh, and its spacing was then halved at some of the places where a band bends sharply near an edge, the sharpest first. That gave 168 distinct k-points, 148 of them on the uniform mesh. 8 valence and 8 conduction bands come within 1.2 eV of the edges, and BoltzTraP2 fitted each by a Fourier series that reaches 86 Å in real space. The density, the levels and the fit took 20942 s on 16 CPUs (AMD EPYC).

These are the levels in eV that VASP returned at the 160 k-points that come nearest to either edge, with the nearest first. V1 is the highest valence level and C1 the lowest conduction level.

| k | V3 | V2 | V1 | C1 | C2 | C3 |
| --- | --- | --- | --- | --- | --- | --- |
| (0.5, 0, 0.5) | 3.2287 | 3.5612 | 3.5612 | 6.0929 | 6.0929 | 6.4348 |
| (0.438, 0.333, 0) | 3.2610 | 3.3574 | 3.3666 | 5.9174 | 5.9583 | 6.7242 |
| (0.438, 0.333, −0.083) | 3.2514 | 3.3752 | 3.3820 | 5.9280 | 5.9662 | 6.6973 |
| (0.438, 0.417, 0) | 3.2402 | 3.3758 | 3.3878 | 5.9315 | 5.9604 | 6.7183 |
| (0.5, 0.417, 0) | 3.2265 | 3.4283 | 3.4353 | 5.9315 | 5.9508 | 6.7960 |
| (0.5, 0, 0.333) | 3.2308 | 3.5396 | 3.5465 | 6.0848 | 6.1006 | 6.5035 |
| (0.375, 0.25, 0) | 3.2007 | 3.3019 | 3.3271 | 5.9347 | 5.9921 | 6.6555 |
| (0.5, 0.5, 0) | 3.2199 | 3.4290 | 3.4290 | 5.9374 | 5.9374 | 6.7928 |
| (0.5, 0.167, 0.5) | 3.2303 | 3.5275 | 3.5408 | 6.0766 | 6.1012 | 6.4852 |
| (0.5, 0.333, 0) | 3.2389 | 3.4325 | 3.4450 | 5.9402 | 5.9722 | 6.8057 |
| (0.5, 0.417, −0.083) | 3.2138 | 3.4368 | 3.4463 | 5.9412 | 5.9588 | 6.7900 |
| (0.5, 0.167, −0.333) | 3.2139 | 3.5234 | 3.5357 | 6.0348 | 6.0696 | 6.5748 |
| (0.438, 0.417, 0.083) | 3.2349 | 3.3711 | 3.3885 | 5.9433 | 5.9750 | 6.7299 |
| (0.375, 0.25, −0.083) | 3.2219 | 3.2904 | 3.3099 | 5.9456 | 5.9987 | 6.6171 |
| (0.438, 0.417, −0.083) | 3.2461 | 3.3868 | 3.3917 | 5.9460 | 5.9720 | 6.6833 |
| (0.375, 0.167, 0) | 3.1734 | 3.3510 | 3.3731 | 5.9498 | 6.0071 | 6.6408 |
| (0.5, 0.5, 0.083) | 3.2244 | 3.4266 | 3.4325 | 5.9498 | 5.9535 | 6.7688 |
| (0.375, 0.333, 0) | 3.2061 | 3.2916 | 3.3236 | 5.9499 | 6.0022 | 6.6342 |
| (0.438, 0.5, 0) | 3.2242 | 3.4040 | 3.4201 | 5.9551 | 5.9735 | 6.7348 |
| (0.375, 0, 0.333) | 3.1209 | 3.5017 | 3.5206 | 6.0580 | 6.0860 | 6.3829 |
| (0.375, 0.333, 0.083) | 3.1788 | 3.3106 | 3.3411 | 5.9590 | 6.0145 | 6.6664 |
| (0.438, 0.5, 0.083) | 3.2069 | 3.4049 | 3.4243 | 5.9614 | 5.9824 | 6.7558 |
| (0.375, 0.333, −0.083) | 3.2395 | 3.2741 | 3.3053 | 5.9618 | 6.0096 | 6.5845 |
| (0.5, 0.333, −0.167) | 3.2021 | 3.4618 | 3.4758 | 5.9652 | 5.9964 | 6.7722 |
| (0.5, 0.167, 0.333) | 3.2546 | 3.5010 | 3.5126 | 6.0810 | 6.0979 | 6.5393 |
| (0.375, −0.167, 0.333) | 3.0833 | 3.4884 | 3.5122 | 6.0738 | 6.0969 | 6.4831 |
| (0.375, −0.167, 0.167) | 3.0932 | 3.4858 | 3.5116 | 6.0969 | 6.1128 | 6.5399 |
| (0.375, 0, 0.5) | 3.1254 | 3.4932 | 3.5105 | 6.0547 | 6.0841 | 6.3551 |
| (0.5, 0, 0.167) | 3.2419 | 3.5000 | 3.5074 | 6.0841 | 6.0970 | 6.6636 |
| (0.375, 0.167, 0.167) | 3.1473 | 3.4087 | 3.4294 | 5.9743 | 6.0321 | 6.5669 |
| (0.5, 0.167, −0.167) | 3.2234 | 3.4884 | 3.5023 | 6.0151 | 6.0523 | 6.7073 |
| (0.375, 0, 0.167) | 3.1132 | 3.4800 | 3.5021 | 6.0545 | 6.0889 | 6.4900 |
| (0.375, −0.167, 0.5) | 3.0929 | 3.4800 | 3.5017 | 6.0880 | 6.1164 | 6.4746 |
| (0.375, −0.167, 0) | 3.1202 | 3.4741 | 3.5008 | 6.1263 | 6.1394 | 6.5998 |
| (0.375, 0.167, −0.167) | 3.1884 | 3.3456 | 3.3599 | 5.9794 | 6.0295 | 6.5863 |
| (0.375, 0.417, 0) | 3.1846 | 3.3279 | 3.3595 | 5.9828 | 6.0262 | 6.6309 |
| (0.375, 0.333, 0.167) | 3.1630 | 3.3282 | 3.3560 | 5.9856 | 6.0425 | 6.6617 |
| (0.375, 0.417, 0.083) | 3.1549 | 3.3367 | 3.3682 | 5.9873 | 6.0339 | 6.6752 |
| (0.5, 0.5, 0.167) | 3.2320 | 3.4250 | 3.4355 | 5.9876 | 5.9945 | 6.7317 |
| (0.5, 0.333, −0.333) | 3.2101 | 3.4729 | 3.4894 | 6.0385 | 6.0702 | 6.6837 |
| (0.375, −0.167, −0.333) | 3.1250 | 3.4653 | 3.4874 | 6.1200 | 6.1555 | 6.5337 |
| (0.375, −0.167, −0.167) | 3.1421 | 3.4614 | 3.4869 | 6.1358 | 6.1628 | 6.6040 |
| (0.375, 0.333, −0.167) | 3.2639 | 3.2822 | 3.2949 | 5.9920 | 6.0349 | 6.5433 |
| (0.5, 0.333, 0.167) | 3.2799 | 3.4167 | 3.4268 | 5.9934 | 6.0249 | 6.7134 |
| (0.5, 0, 0) | 3.2506 | 3.4813 | 3.4813 | 6.0880 | 6.0880 | 6.7423 |
| (0.312, 0.25, 0) | 3.0503 | 3.2747 | 3.3130 | 6.0005 | 6.0665 | 6.5731 |
| (0.375, −0.333, 0.167) | 3.0833 | 3.4483 | 3.4774 | 6.0538 | 6.0920 | 6.6201 |
| (0.375, 0, −0.333) | 3.1250 | 3.4586 | 3.4763 | 6.0591 | 6.1000 | 6.4440 |
| (0.375, −0.333, 0) | 3.1335 | 3.4458 | 3.4745 | 6.0790 | 6.1093 | 6.6404 |
| (0.5, 0.333, 0.5) | 3.2455 | 3.4586 | 3.4736 | 6.1081 | 6.1376 | 6.5951 |
| (0.5, 0.167, 0.167) | 3.2715 | 3.4659 | 3.4733 | 6.0397 | 6.0619 | 6.6866 |
| (0.312, 0.25, −0.083) | 3.0642 | 3.2649 | 3.3016 | 6.0090 | 6.0674 | 6.5173 |
| (0.375, 0, 0) | 3.1273 | 3.4449 | 3.4693 | 6.0561 | 6.0986 | 6.5741 |
| (0.5, 0.167, 0) | 3.2577 | 3.4563 | 3.4688 | 6.0143 | 6.0454 | 6.7648 |
| (0.375, 0.167, 0.333) | 3.1527 | 3.4516 | 3.4685 | 6.0338 | 6.0856 | 6.4551 |
| (0.375, 0.167, 0.5) | 3.1682 | 3.4486 | 3.4623 | 6.0525 | 6.0932 | 6.4170 |
| (0.375, −0.333, 0.333) | 3.0726 | 3.4349 | 3.4622 | 6.0582 | 6.1060 | 6.6096 |
| (0.375, 0.5, 0) | 3.1622 | 3.3735 | 3.4041 | 6.0178 | 6.0536 | 6.6509 |
| (0.375, 0.167, −0.333) | 3.1785 | 3.3993 | 3.4122 | 6.0208 | 6.0603 | 6.4863 |
| (0.375, 0.5, 0.167) | 3.1087 | 3.3767 | 3.4073 | 6.0230 | 6.0659 | 6.7111 |
| (0.375, −0.333, −0.167) | 3.1792 | 3.4283 | 3.4551 | 6.1216 | 6.1517 | 6.6216 |
| (0.375, 0, −0.167) | 3.1365 | 3.4312 | 3.4532 | 6.0651 | 6.1130 | 6.5542 |
| (0.375, −0.333, 0.5) | 3.1187 | 3.4190 | 3.4434 | 6.1003 | 6.1534 | 6.5842 |
| (0.312, 0.333, 0) | 3.0426 | 3.2802 | 3.3201 | 6.0351 | 6.0969 | 6.5430 |
| (0.5, 0.333, 0.333) | 3.2768 | 3.4344 | 3.4424 | 6.0875 | 6.1161 | 6.6028 |
| (0.312, 0.333, 0.083) | 3.0254 | 3.2865 | 3.3266 | 6.0386 | 6.1048 | 6.6027 |
| (0.375, −0.333, −0.333) | 3.1746 | 3.4148 | 3.4389 | 6.1411 | 6.1859 | 6.5732 |
| (0.5, 0.5, 0.333) | 3.2511 | 3.4210 | 3.4324 | 6.0952 | 6.1047 | 6.6572 |
| (0.5, 0.5, 0.5) | 3.2581 | 3.4223 | 3.4223 | 6.1552 | 6.1552 | 6.6394 |
| (0.375, 0.333, 0.333) | 3.1742 | 3.3569 | 3.3759 | 6.0566 | 6.1109 | 6.6111 |
| (0.25, −0.167, 0.333) | 2.8816 | 3.3412 | 3.3758 | 6.0589 | 6.0889 | 6.3662 |
| (0.375, 0.5, 0.333) | 3.1225 | 3.3634 | 3.3909 | 6.0590 | 6.1096 | 6.7023 |
| (0.375, 0.5, −0.167) | 3.2262 | 3.3536 | 3.3803 | 6.0654 | 6.1036 | 6.5731 |
| (0.375, 0.333, −0.333) | 3.2408 | 3.3414 | 3.3473 | 6.0694 | 6.1089 | 6.5143 |
| (0.25, −0.167, 0.5) | 2.8414 | 3.3472 | 3.3783 | 6.0781 | 6.1035 | 6.3839 |
| (0.25, 0, 0.5) | 2.8927 | 3.3390 | 3.3708 | 6.0783 | 6.0811 | 6.3341 |
| (0.25, 0.167, 0) | 2.9349 | 3.2381 | 3.2768 | 6.0819 | 6.1480 | 6.5460 |
| (0.25, −0.167, 0.167) | 2.8952 | 3.3270 | 3.3640 | 6.0927 | 6.1258 | 6.4242 |
| (0.25, 0, 0.333) | 2.9403 | 3.3487 | 3.3807 | 6.0930 | 6.1041 | 6.3363 |
| (0.25, −0.333, 0.333) | 2.8558 | 3.3101 | 3.3454 | 6.0933 | 6.1349 | 6.4928 |
| (0.25, 0, −0.333) | 2.8424 | 3.3146 | 3.3462 | 6.0936 | 6.1078 | 6.4150 |
| (0.25, 0.167, −0.167) | 2.9159 | 3.2324 | 3.2673 | 6.0941 | 6.1355 | 6.4678 |
| (0.375, 0.333, 0.5) | 3.2072 | 3.3679 | 3.3788 | 6.0970 | 6.1446 | 6.5509 |
| (0.25, 0, 0) | 2.9158 | 3.3071 | 3.3399 | 6.1003 | 6.1492 | 6.5012 |
| (0.25, 0, 0.167) | 2.9377 | 3.3339 | 3.3658 | 6.1011 | 6.1391 | 6.4190 |
| (0.25, 0.167, −0.333) | 2.9171 | 3.2589 | 3.2911 | 6.1020 | 6.1301 | 6.4658 |
| (0.375, 0.5, 0.5) | 3.1840 | 3.3535 | 3.3745 | 6.1070 | 6.1626 | 6.6172 |
| (0.25, −0.333, 0.167) | 2.8456 | 3.3168 | 3.3549 | 6.1043 | 6.1455 | 6.5032 |
| (0.25, 0.167, 0.167) | 2.9527 | 3.2755 | 3.3117 | 6.1047 | 6.1742 | 6.5801 |
| (0.25, −0.167, −0.333) | 2.8487 | 3.3406 | 3.3715 | 6.1258 | 6.1540 | 6.4790 |
| (0.25, 0, −0.167) | 2.8878 | 3.2972 | 3.3302 | 6.1071 | 6.1429 | 6.4998 |
| (0.375, 0.5, −0.333) | 3.2360 | 3.3476 | 3.3668 | 6.1239 | 6.1753 | 6.5418 |
| (0.25, 0.167, 0.5) | 2.9498 | 3.2949 | 3.3247 | 6.1141 | 6.1442 | 6.4933 |
| (0.25, −0.167, −0.167) | 2.8885 | 3.3311 | 3.3633 | 6.1530 | 6.1869 | 6.5400 |
| (0.25, −0.167, 0) | 2.8964 | 3.3229 | 3.3577 | 6.1383 | 6.1726 | 6.5036 |
| (0.125, −0.167, 0.333) | 2.8447 | 3.1481 | 3.1726 | 6.1222 | 6.1624 | 6.5018 |
| (0.25, −0.333, 0) | 2.8689 | 3.3183 | 3.3559 | 6.1435 | 6.1862 | 6.5509 |
| (0.25, −0.333, 0.5) | 2.8754 | 3.3084 | 3.3400 | 6.1256 | 6.1713 | 6.5203 |
| (0.25, 0.167, 0.333) | 2.9631 | 3.3057 | 3.3362 | 6.1311 | 6.1769 | 6.5227 |
| (0.25, −0.333, −0.167) | 2.9147 | 3.3131 | 3.3471 | 6.1791 | 6.2192 | 6.5888 |
| (0.25, 0.5, 0.333) | 2.9012 | 3.2526 | 3.2909 | 6.1355 | 6.1863 | 6.6405 |
| (0.125, −0.333, 0.167) | 2.7857 | 3.1551 | 3.1780 | 6.1365 | 6.1896 | 6.5271 |
| (0.25, −0.333, −0.333) | 2.9119 | 3.3095 | 3.3405 | 6.1717 | 6.2162 | 6.5665 |
| (0.125, −0.167, 0.5) | 2.8275 | 3.1637 | 3.1845 | 6.1391 | 6.1756 | 6.5129 |
| (0.125, −0.333, 0.333) | 2.8195 | 3.1474 | 3.1703 | 6.1403 | 6.1898 | 6.5399 |
| (0.25, 0.5, 0) | 2.8487 | 3.2922 | 3.3312 | 6.1725 | 6.2156 | 6.5442 |
| (0.25, 0.5, 0.167) | 2.8465 | 3.2756 | 3.3157 | 6.1488 | 6.1935 | 6.5897 |
| (0.125, −0.167, 0.167) | 2.8628 | 3.1319 | 3.1578 | 6.1521 | 6.1957 | 6.5525 |
| (0.25, 0.333, 0.167) | 2.9151 | 3.2258 | 3.2697 | 6.1541 | 6.2188 | 6.5949 |
| (0.25, 0.5, 0.5) | 2.9493 | 3.2498 | 3.2832 | 6.1542 | 6.2102 | 6.6249 |
| (0.25, 0.333, 0) | 2.8817 | 3.2396 | 3.2805 | 6.1564 | 6.2137 | 6.4792 |
| (0.25, 0.333, 0.333) | 2.9601 | 3.2307 | 3.2685 | 6.1565 | 6.2119 | 6.6489 |
| (0.25, 0.333, 0.5) | 2.9800 | 3.2409 | 3.2719 | 6.1601 | 6.2077 | 6.5777 |
| (0.25, 0.333, −0.167) | 2.9276 | 3.2326 | 3.2721 | 6.1652 | 6.2076 | 6.4197 |
| (0.25, 0.333, −0.333) | 2.9767 | 3.2271 | 3.2629 | 6.1664 | 6.2115 | 6.4616 |
| (0.25, 0.5, −0.167) | 2.9301 | 3.2722 | 3.3106 | 6.1902 | 6.2420 | 6.5389 |
| (0.125, −0.333, 0) | 2.7825 | 3.1506 | 3.1748 | 6.1713 | 6.2281 | 6.5647 |
| (0.25, 0.5, −0.333) | 2.9727 | 3.2508 | 3.2855 | 6.1854 | 6.2451 | 6.5683 |
| (0.125, −0.167, −0.333) | 2.8494 | 3.1654 | 3.1846 | 6.1866 | 6.2236 | 6.6022 |
| (0.125, −0.333, 0.5) | 2.8244 | 3.1556 | 3.1761 | 6.1883 | 6.2386 | 6.5937 |
| (0.125, −0.167, 0) | 2.8773 | 3.1254 | 3.1491 | 6.1889 | 6.2355 | 6.6223 |
| (0.125, 0, 0.5) | 2.8537 | 3.1478 | 3.1712 | 6.1962 | 6.2067 | 6.4844 |
| (0.125, −0.167, −0.167) | 2.8808 | 3.1459 | 3.1643 | 6.2044 | 6.2489 | 6.6739 |
| (0.125, −0.333, −0.167) | 2.8485 | 3.1344 | 3.1576 | 6.2119 | 6.2681 | 6.6394 |
| (0.125, 0, −0.333) | 2.8598 | 3.1423 | 3.1612 | 6.2158 | 6.2233 | 6.5111 |
| (0.125, 0, 0.333) | 2.8920 | 3.1500 | 3.1755 | 6.2232 | 6.2370 | 6.5266 |
| (0.125, −0.333, −0.333) | 2.8471 | 3.1493 | 3.1689 | 6.2262 | 6.2803 | 6.6597 |
| (0.125, 0.5, 0.167) | 2.8070 | 3.1366 | 3.1611 | 6.2264 | 6.2602 | 6.5585 |
| (0.125, 0.5, 0) | 2.7365 | 3.1671 | 3.1912 | 6.2336 | 6.2738 | 6.5317 |
| (0.125, 0, −0.167) | 2.8897 | 3.1375 | 3.1560 | 6.2372 | 6.2594 | 6.6009 |
| (0.125, 0, 0) | 2.8984 | 3.1437 | 3.1623 | 6.2424 | 6.2830 | 6.6181 |
| (0, 0.333, −0.167) | 2.7615 | 3.0887 | 3.1002 | 6.2441 | 6.2998 | 6.5770 |
| (0.125, 0, 0.167) | 2.9073 | 3.1499 | 3.1717 | 6.2443 | 6.2795 | 6.5897 |
| (0.125, 0.5, 0.333) | 2.8678 | 3.1113 | 3.1379 | 6.2470 | 6.2781 | 6.6176 |
| (0.125, 0.167, −0.333) | 2.8456 | 3.1171 | 3.1442 | 6.2566 | 6.2672 | 6.5225 |
| (0, 0.333, 0) | 2.7778 | 3.0884 | 3.0910 | 6.2569 | 6.3144 | 6.5807 |
| (0, 0.167, −0.333) | 2.8556 | 3.0527 | 3.0669 | 6.2588 | 6.2984 | 6.6710 |
| (0, 0.167, −0.167) | 2.8754 | 3.0494 | 3.0570 | 6.2623 | 6.3090 | 6.7084 |
| (0.125, 0.5, −0.167) | 2.7882 | 3.1445 | 3.1729 | 6.2634 | 6.3065 | 6.5685 |
| (0, 0.333, −0.333) | 2.8088 | 3.0645 | 3.0820 | 6.2674 | 6.3173 | 6.6310 |
| (0.125, 0.167, −0.167) | 2.8687 | 3.1007 | 3.1260 | 6.2731 | 6.2844 | 6.5243 |
| (0.125, 0.5, 0.5) | 2.8546 | 3.1261 | 3.1504 | 6.2819 | 6.3178 | 6.6505 |
| (0.125, 0.167, 0.5) | 2.8610 | 3.1360 | 3.1608 | 6.2833 | 6.2889 | 6.5781 |
| (0, 0.5, 0) | 2.7257 | 3.1198 | 3.1198 | 6.2838 | 6.2838 | 6.5166 |
| (0, 0.167, 0.5) | 2.8631 | 3.0710 | 3.0860 | 6.2843 | 6.3173 | 6.6604 |
| (0, 0.167, 0) | 2.9151 | 3.0362 | 3.0425 | 6.2901 | 6.3369 | 6.7383 |
| (0.125, 0.333, −0.167) | 2.7768 | 3.1338 | 3.1637 | 6.2908 | 6.3235 | 6.5259 |
| (0.125, 0.5, −0.333) | 2.8421 | 3.1227 | 3.1502 | 6.2912 | 6.3334 | 6.6299 |
| (0, 0.333, 0.167) | 2.8825 | 3.0409 | 3.0433 | 6.2926 | 6.3491 | 6.6388 |
| (0, 0.5, 0.167) | 2.7917 | 3.0845 | 3.0914 | 6.3002 | 6.3057 | 6.5525 |
| (0.125, 0.333, −0.333) | 2.8271 | 3.1157 | 3.1487 | 6.3042 | 6.3269 | 6.5570 |
| (0, 0.333, 0.5) | 2.8384 | 3.0732 | 3.0879 | 6.3047 | 6.3531 | 6.6843 |
| (0.125, 0.333, 0) | 2.7854 | 3.1273 | 3.1530 | 6.3108 | 6.3367 | 6.5344 |
| (0, 0, 0.5) | 2.8834 | 3.0641 | 3.0641 | 6.3128 | 6.3128 | 6.6262 |
| (0.125, 0.167, 0) | 2.9032 | 3.0834 | 3.1123 | 6.3129 | 6.3326 | 6.5469 |
| (0, 0.167, 0.333) | 2.8943 | 3.0813 | 3.0931 | 6.3184 | 6.3512 | 6.6960 |
| (0, 0.333, 0.333) | 2.8863 | 3.0566 | 3.0672 | 6.3193 | 6.3729 | 6.6902 |
| (0.125, 0.167, 0.333) | 2.8915 | 3.1365 | 3.1590 | 6.3261 | 6.3474 | 6.6194 |
| (0, 0, 0.333) | 2.9068 | 3.0624 | 3.0721 | 6.3196 | 6.3295 | 6.6392 |
| (0, 0.167, 0.167) | 2.9288 | 3.0502 | 3.0581 | 6.3202 | 6.3597 | 6.7537 |

BoltzTraP2 returned 3.5611 eV for the valence band's top and 5.9172 eV for the conduction band's bottom. Their difference is a gap of 2.356 eV, against 2.363 eV in the run that relaxed the cell, which had rVV10 and other settings, and no spin–orbit coupling. A semilocal gap is too narrow, and a hybrid functional widens it by mixing in exact exchange. In separate runs in our DFT code, the dielectric-dependent hybrid of r²SCAN made this state's gap 1.302 eV wider than r²SCAN did, so for transport the two sides were moved that much further apart. That matters only for carriers that heat excites across it, and leaves the masses as they are.

A series can swing between its points, so 40 further k-points beside the edges were calculated and kept out of the fit:

| k | V1 calculated | V1 fitted | C1 calculated | C1 fitted |
| --- | --- | --- | --- | --- |
| (0.379, −0.012, 0.326) | 3.5238 | 3.5237 | 6.0614 | 6.0611 |
| (0.355, −0.009, 0.352) | 3.5071 | 3.5074 | 6.0581 | 6.0563 |
| (0.363, 0.032, 0.286) | 3.5048 | 3.5052 | 6.0465 | 6.0481 |
| (0.324, 0.059, 0.371) | 3.4682 | 3.4672 | 6.0568 | 6.0552 |
| (0.379, 0.155, −0.007) | 3.3804 | 3.3817 | 5.9545 | 5.9545 |
| (0.355, 0.158, 0.019) | 3.3757 | 3.3710 | 5.9590 | 5.9594 |
| (0.363, 0.199, −0.047) | 3.3379 | 3.3324 | 5.9497 | 5.9497 |
| (0.324, 0.226, 0.038) | 3.3319 | 3.3267 | 5.9806 | 5.9804 |
| (0.379, 0.322, −0.007) | 3.3188 | 3.3203 | 5.9432 | 5.9433 |
| (0.355, 0.325, 0.019) | 3.3270 | 3.3243 | 5.9683 | 5.9683 |
| (0.363, 0.365, −0.047) | 3.3267 | 3.3211 | 5.9799 | 5.9800 |
| (0.324, 0.392, 0.038) | 3.3456 | 3.3439 | 6.0430 | 6.0432 |
| (−0.496, −0.012, 0.326) | 3.5443 | 3.5448 | 6.0813 | 6.0822 |
| (0.48, −0.009, 0.352) | 3.5540 | 3.5526 | 6.0861 | 6.0844 |
| (0.488, 0.032, 0.286) | 3.5369 | 3.5357 | 6.0874 | 6.0845 |
| (0.449, 0.059, 0.371) | 3.5459 | 3.5447 | 6.0689 | 6.0731 |
| (−0.496, −0.012, 0.493) | 3.5614 | 3.5610 | 6.0904 | 6.0923 |
| (0.48, −0.009, −0.481) | 3.5599 | 3.5592 | 6.0878 | 6.0914 |
| (0.488, 0.032, 0.453) | 3.5602 | 3.5592 | 6.0898 | 6.0896 |
| (0.449, 0.059, −0.462) | 3.5429 | 3.5446 | 6.0621 | 6.0674 |
| (−0.496, 0.155, 0.493) | 3.5439 | 3.5437 | 6.0799 | 6.0793 |
| (0.48, 0.158, −0.481) | 3.5394 | 3.5395 | 6.0650 | 6.0675 |
| (0.488, 0.199, 0.453) | 3.5224 | 3.5229 | 6.0812 | 6.0811 |
| (0.449, 0.226, −0.462) | 3.4981 | 3.4979 | 6.0601 | 6.0624 |
| (−0.496, 0.155, −0.341) | 3.5402 | 3.5401 | 6.0406 | 6.0410 |
| (0.48, 0.158, −0.315) | 3.5219 | 3.5229 | 6.0258 | 6.0257 |
| (0.488, 0.199, −0.38) | 3.5281 | 3.5281 | 6.0383 | 6.0393 |
| (0.449, 0.226, −0.295) | 3.4728 | 3.4683 | 6.0030 | 6.0031 |
| (−0.496, 0.322, −0.007) | 3.4512 | 3.4515 | 5.9454 | 5.9455 |
| (0.48, 0.325, 0.019) | 3.4219 | 3.4203 | 5.9305 | 5.9307 |
| (0.488, 0.365, −0.047) | 3.4388 | 3.4391 | 5.9294 | 5.9287 |
| (0.449, 0.392, 0.038) | 3.3891 | 3.3866 | 5.9258 | 5.9258 |
| (−0.496, 0.322, −0.174) | 3.4820 | 3.4825 | 5.9695 | 5.9695 |
| (0.48, 0.325, −0.148) | 3.4571 | 3.4542 | 5.9523 | 5.9523 |
| (0.488, 0.365, −0.214) | 3.4665 | 3.4595 | 5.9857 | 5.9859 |
| (0.449, 0.392, −0.129) | 3.4089 | 3.4021 | 5.9528 | 5.9531 |
| (−0.496, 0.488, −0.007) | 3.4305 | 3.4296 | 5.9364 | 5.9374 |
| (0.48, 0.491, 0.019) | 3.4287 | 3.4268 | 5.9364 | 5.9383 |
| (0.488, −0.468, −0.047) | 3.4311 | 3.4317 | 5.9422 | 5.9432 |
| (0.449, −0.441, 0.038) | 3.4473 | 3.4490 | 5.9595 | 5.9584 |

Over all the bands, weighted by how near each level is to its edge, the root mean square miss is 1.6 meV. The series doesn't overshoot the calculated edges.

### Valleys and band edges

A valley is a minimum of a band's distance from the gap. Minima with a barrier of under 15 meV between them count as one valley, which is placed at a point of symmetry if it holds one, and its depth is that of its lowest point. These lie within 0.3 eV of their edge. Copies are those that symmetry makes, less any that are joined in that way, and more copies or bands hold more carriers at the same energy. Each band here holds one electron to a cell, since the two spins are counted apart.

| Carriers | k | Depth (eV) | Copies | Bands |
| --- | --- | --- | --- | --- |
| holes | (0.5, 0, 0.5) | 0.000 | 1 | 2 |
| holes | (−0.486, 0.317, 0.229) | 0.276 | 2 | 1 |
| holes | (0.5, 0.5, 0.5) | 0.293 | 1 | 1 |
| electrons | (0.444, 0.333, 0) | 0.000 | 2 | 1 |
| electrons | (0.5, 0.5, 0) | 0.020 | 1 | 1 |

The highest valence band is 0.52 eV wide among the calculated points, and the lowest conduction band 0.45 eV.

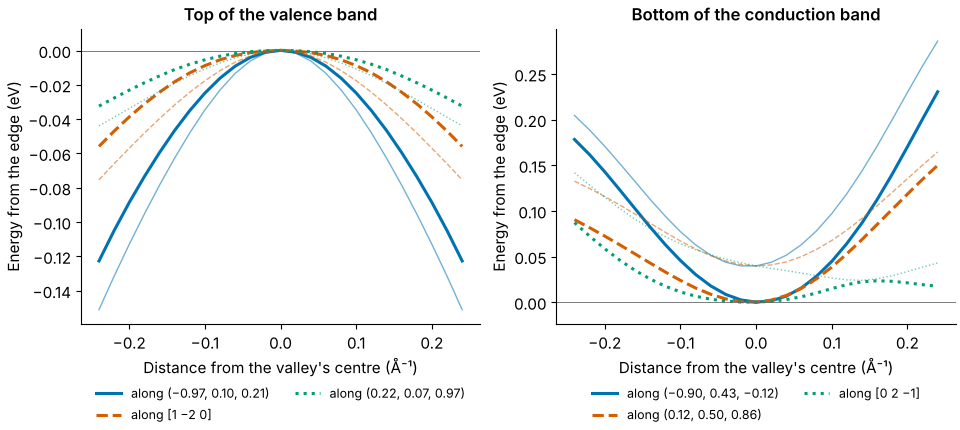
The interpolated bands of Mg5Sb4S2O9 (S11) near each edge, in r²SCAN with spin–orbit coupling, along the three principal axes of that side's conductivity. Thick lines are the band at the edge, and thin ones any of the next three that come into view. The two panels have their own scales.

The band at the holes' edge, in eV from that edge, through k = (0.5, 0, 0.5):

| Distance (Å⁻¹) | Along (−0.97, 0.10, 0.21) | Along [1 −2 0] | Along (0.22, 0.07, 0.97) |
| --- | --- | --- | --- |
| −0.24 | −0.1227 | −0.0559 | −0.0324 |
| −0.22 | −0.1050 | −0.0470 | −0.0277 |
| −0.20 | −0.0886 | −0.0387 | −0.0231 |
| −0.18 | −0.0735 | −0.0311 | −0.0188 |
| −0.16 | −0.0595 | −0.0243 | −0.0148 |
| −0.14 | −0.0466 | −0.0182 | −0.0111 |
| −0.12 | −0.0350 | −0.0130 | −0.0080 |
| −0.10 | −0.0248 | −0.0088 | −0.0054 |
| −0.08 | −0.0161 | −0.0054 | −0.0033 |
| −0.06 | −0.0091 | −0.0029 | −0.0017 |
| −0.04 | −0.0040 | −0.0012 | −0.0007 |
| −0.02 | −0.0010 | −0.0003 | −0.0001 |
| 0.00 | 0.0001 | 0.0001 | 0.0001 |
| 0.02 | −0.0010 | −0.0003 | −0.0001 |
| 0.04 | −0.0040 | −0.0012 | −0.0007 |
| 0.06 | −0.0091 | −0.0029 | −0.0017 |
| 0.08 | −0.0161 | −0.0054 | −0.0033 |
| 0.10 | −0.0248 | −0.0088 | −0.0054 |
| 0.12 | −0.0350 | −0.0130 | −0.0080 |
| 0.14 | −0.0466 | −0.0182 | −0.0111 |
| 0.16 | −0.0595 | −0.0243 | −0.0148 |
| 0.18 | −0.0735 | −0.0311 | −0.0188 |
| 0.20 | −0.0886 | −0.0387 | −0.0231 |
| 0.22 | −0.1050 | −0.0470 | −0.0277 |
| 0.24 | −0.1227 | −0.0559 | −0.0324 |

Its rise is its mean move away from the gap at ±0.04 Å⁻¹, and a parabola has m/mₑ = 3.81 eV Å² × k² over that rise. These masses are the fitted series' at this one point, and the next section's average over all the warm carriers. A rise that is smaller than the fit's miss of 1.6 meV gives only a rough one.

| Along | Rise (meV) | Mass (mₑ) |
| --- | --- | --- |
| (−0.97, 0.10, 0.21) | 4.10 | 1.5 |
| [1 −2 0] | 1.30 | 4.7 |
| (0.22, 0.07, 0.97) | 0.80 | 7.6 |

The band at the electrons' edge, in eV from that edge, through k = (0.444, 0.333, 0):

| Distance (Å⁻¹) | Along (−0.90, 0.43, −0.12) | Along (0.12, 0.50, 0.86) | Along [0 2 −1] |
| --- | --- | --- | --- |
| −0.24 | 0.1783 | 0.0904 | 0.0872 |
| −0.22 | 0.1616 | 0.0816 | 0.0724 |
| −0.20 | 0.1429 | 0.0724 | 0.0586 |
| −0.18 | 0.1229 | 0.0628 | 0.0460 |
| −0.16 | 0.1025 | 0.0529 | 0.0349 |
| −0.14 | 0.0823 | 0.0429 | 0.0254 |
| −0.12 | 0.0631 | 0.0331 | 0.0175 |
| −0.10 | 0.0457 | 0.0239 | 0.0113 |
| −0.08 | 0.0304 | 0.0156 | 0.0066 |
| −0.06 | 0.0179 | 0.0087 | 0.0033 |
| −0.04 | 0.0085 | 0.0036 | 0.0012 |
| −0.02 | 0.0025 | 0.0006 | 0.0002 |
| 0.00 | 0.0001 | 0.0001 | 0.0001 |
| 0.02 | 0.0015 | 0.0023 | 0.0010 |
| 0.04 | 0.0067 | 0.0074 | 0.0029 |
| 0.06 | 0.0157 | 0.0152 | 0.0060 |
| 0.08 | 0.0285 | 0.0257 | 0.0101 |
| 0.10 | 0.0447 | 0.0384 | 0.0149 |
| 0.12 | 0.0643 | 0.0530 | 0.0193 |
| 0.14 | 0.0869 | 0.0687 | 0.0224 |
| 0.16 | 0.1124 | 0.0852 | 0.0235 |
| 0.18 | 0.1404 | 0.1018 | 0.0229 |
| 0.20 | 0.1702 | 0.1184 | 0.0212 |
| 0.22 | 0.2006 | 0.1346 | 0.0192 |
| 0.24 | 0.2305 | 0.1499 | 0.0175 |

Its rises and masses are found in the same way.

| Along | Rise (meV) | Mass (mₑ) |
| --- | --- | --- |
| (−0.90, 0.43, −0.12) | 7.50 | 0.81 |
| (0.12, 0.50, 0.86) | 5.40 | 1.1 |
| [0 2 −1] | 1.95 | 3.1 |

### Effective masses

The mass that counts for conduction averages over every valley and band that the carriers occupy. With one time τ between collisions, σ = ne²τ/m, so the calculated σ/τ and n give the tensor 1/m without any knowledge of τ.

For holes at 300 K, BoltzTraP2 returned these densities and conductivities, with σ/τ in 10¹⁶ S/(m s):

| Fermi level into the band (eV) | Holes per cm³ | xx | xy | xz | yy | yz | zz |
| --- | --- | --- | --- | --- | --- | --- | --- |
| −0.240 | 1.28×10¹⁶ | 0.0247 | −0.0016 | −0.0045 | 0.0107 | −0.0001 | 0.0050 |
| −0.220 | 2.78×10¹⁶ | 0.0536 | −0.0035 | −0.0097 | 0.0232 | −0.0003 | 0.0108 |
| −0.200 | 6.03×10¹⁶ | 0.1162 | −0.0076 | −0.0211 | 0.0503 | −0.0007 | 0.0234 |
| −0.180 | 1.31×10¹⁷ | 0.2518 | −0.0164 | −0.0458 | 0.1090 | −0.0015 | 0.0508 |
| −0.160 | 2.83×10¹⁷ | 0.5456 | −0.0355 | −0.0992 | 0.2363 | −0.0032 | 0.1101 |
| −0.140 | 6.13×10¹⁷ | 1.1818 | −0.0770 | −0.2148 | 0.5117 | −0.0070 | 0.2383 |
| −0.120 | 1.33×10¹⁸ | 2.5573 | −0.1666 | −0.4645 | 1.1073 | −0.0152 | 0.5153 |
| −0.100 | 2.87×10¹⁸ | 5.5230 | −0.3599 | −1.0019 | 2.3911 | −0.0328 | 1.1112 |
| −0.080 | 6.17×10¹⁸ | 11.8786 | −0.7742 | −2.1485 | 5.1411 | −0.0710 | 2.3816 |
| −0.060 | 1.32×10¹⁹ | 25.3271 | −1.6513 | −4.5526 | 10.9548 | −0.1531 | 5.0410 |
| −0.040 | 2.76×10¹⁹ | 53.0735 | −3.4624 | −9.4181 | 22.9260 | −0.3274 | 10.4052 |
| −0.020 | 5.61×10¹⁹ | 107.7120 | −7.0336 | −18.6294 | 46.4054 | −0.6866 | 20.4972 |

Between those rows, the 1.0×10¹⁷ holes per cm³ of a net doping of 10¹⁷ have this σ/τ, in the same unit:

```
    0.1926    -0.0126    -0.0350
   -0.0126     0.0834    -0.0011
   -0.0350    -0.0011     0.0389
```

Dividing by ne²/mₑ = 0.2818, also in that unit, gives 1/m in 1/mₑ:

```
    0.684    -0.045    -0.124
   -0.045     0.296    -0.004
   -0.124    -0.004     0.138
```

Its principal masses are 1.4 along (0.97, −0.10, −0.21), 3.4 along [−1 2 0] and 9.1 along (0.22, 0.07, 0.97). The conductivity mass of grains side by side is their harmonic mean, 2.68 mₑ. The Fermi level lies 0.187 eV from the edge, inside the gap, where one parabolic band of free electrons would hold 1.82×10¹⁶ per cm³. The density-of-states mass is therefore (1.00×10¹⁷/1.82×10¹⁶)^(2/3) = 3.12 mₑ.

With four different tenths of the k-points left out of the fit, though never the two at the edges, the conductivity mass is 2.678, 2.677, 2.684 and 2.707. Its largest change, 0.022 mₑ, is taken as the error from the sampling.

For electrons at 300 K, BoltzTraP2 returned these densities and conductivities, with σ/τ in 10¹⁶ S/(m s):

| Fermi level into the band (eV) | Electrons per cm³ | xx | xy | xz | yy | yz | zz |
| --- | --- | --- | --- | --- | --- | --- | --- |
| −0.220 | 1.23×10¹⁶ | 0.0290 | −0.0090 | 0.0038 | 0.0158 | 0.0032 | 0.0167 |
| −0.200 | 2.66×10¹⁶ | 0.0628 | −0.0195 | 0.0083 | 0.0343 | 0.0070 | 0.0361 |
| −0.180 | 5.77×10¹⁶ | 0.1361 | −0.0422 | 0.0181 | 0.0743 | 0.0152 | 0.0782 |
| −0.160 | 1.25×10¹⁷ | 0.2949 | −0.0913 | 0.0392 | 0.1610 | 0.0328 | 0.1695 |
| −0.140 | 2.71×10¹⁷ | 0.6386 | −0.1978 | 0.0848 | 0.3486 | 0.0711 | 0.3672 |
| −0.120 | 5.86×10¹⁷ | 1.3820 | −0.4281 | 0.1835 | 0.7542 | 0.1537 | 0.7944 |
| −0.100 | 1.27×10¹⁸ | 2.9850 | −0.9244 | 0.3964 | 1.6282 | 0.3315 | 1.7150 |
| −0.080 | 2.73×10¹⁸ | 6.4206 | −1.9875 | 0.8525 | 3.4987 | 0.7108 | 3.6853 |
| −0.060 | 5.83×10¹⁸ | 13.6929 | −4.2344 | 1.8177 | 7.4459 | 1.5051 | 7.8430 |
| −0.040 | 1.23×10¹⁹ | 28.7064 | −8.8576 | 3.8091 | 15.5445 | 3.1096 | 16.3711 |
| −0.020 | 2.51×10¹⁹ | 58.3020 | −17.9066 | 7.7291 | 31.3215 | 6.1360 | 32.9637 |
| 0.000 | 4.90×10¹⁹ | 112.4330 | −34.2083 | 14.8748 | 59.6016 | 11.2222 | 62.5612 |
| +0.020 | 8.99×10¹⁹ | 201.9180 | −60.3425 | 26.5983 | 104.9700 | 18.4407 | 109.3730 |

Between those rows, the 1.0×10¹⁷ electrons per cm³ of a net doping of 10¹⁷ have this σ/τ, in the same unit:

```
    0.2358    -0.0731     0.0313
   -0.0731     0.1287     0.0263
    0.0313     0.0263     0.1356
```

Dividing by ne²/mₑ = 0.2818, also in that unit, gives 1/m in 1/mₑ:

```
    0.837    -0.259     0.111
   -0.259     0.457     0.093
    0.111     0.093     0.481
```

Its principal masses are 1.0 along (0.90, −0.43, 0.12), 1.8 along (0.12, 0.50, 0.86) and 4.0 along [0 2 −1]. The conductivity mass of grains side by side is their harmonic mean, 1.69 mₑ. The Fermi level lies 0.166 eV from the edge, inside the gap, where one parabolic band of free electrons would hold 4.11×10¹⁶ per cm³. The density-of-states mass is therefore (1.00×10¹⁷/4.11×10¹⁶)^(2/3) = 1.81 mₑ.

With four different tenths of the k-points left out of the fit, though never the two at the edges, the conductivity mass is 1.687, 1.689, 1.683 and 1.687. Its largest change, 0.0079 mₑ, is taken as the error from the sampling. BoltzTraP2's four fits and sums, for both carriers, took 24 s on 4 CPUs (AMD EPYC).

Hotter carriers reach further from the edge, where a band is no longer a parabola and other valleys begin:

| Carriers | T (K) | Lightest | Middle | Heaviest | Conductivity mass | Density-of-states mass |
| --- | --- | --- | --- | --- | --- | --- |
| holes | 300 | 1.40 | 3.42 | 9.09 | 2.68 | 3.12 |
| holes | 600 | 1.53 | 4.34 | 15.0 | 3.16 | 3.25 |
| holes | 900 | 1.65 | 5.66 | 21.4 | 3.62 | 3.21 |
| electrons | 300 | 1.03 | 1.81 | 4.04 | 1.69 | 1.81 |
| electrons | 600 | 1.52 | 3.49 | 5.57 | 2.67 | 2.33 |
| electrons | 900 | 2.05 | 5.73 | 7.46 | 3.76 | 2.63 |

### The undoped crystal

A band holds carriers as N = 2(m kT/2πħ²)^(3/2) levels at its edge would, with m the density-of-states mass above. Heat then excites nᵢ = √(N_c N_v) exp(−E_g/2kT) of each kind. The gap is 2.356 + 1.302 = 3.658 eV, with the correction from the dielectric-dependent hybrid of r²SCAN, and is kept at its value for atoms at rest. Hybrids differ in how much exact exchange they mix in, and so in the gap. In the calculation of this polymorph's optics, HSE06 widens it by 2.894 − 2.363 = 0.531 eV. That would multiply nᵢ at 300 K by exp((1.302 − 0.531) eV/2kT), which is about 3.0×10⁶, and shows how uncertain nᵢ is.

| T (K) | N_c (per cm³) | N_v (per cm³) | E_g/2kT | nᵢ (per cm³) | Fermi level above the valence top (eV) |
| --- | --- | --- | --- | --- | --- |
| 300 | 6.10×10¹⁹ | 1.38×10²⁰ | 70.75 | 1.72×10⁻¹¹ | 1.840 |
| 600 | 2.52×10²⁰ | 4.16×10²⁰ | 35.37 | 1.40×10⁵ | 1.842 |
| 900 | 5.55×10²⁰ | 7.51×10²⁰ | 23.58 | 3.70×10¹⁰ | 1.841 |

### The Hall effect

With one kind of carrier alone, a Hall measurement gives n/r in place of the carriers' density n. With one time between collisions, the factor r is 1 for a single parabolic band, and departs from it where bands are warped or where light and heavy carriers conduct together. The sums were taken on a mesh of 99×75×63. For each carrier, S is the sum of v²(−∂f/∂E) along an axis, in 1/mₑ, and A is that of the slopes times the band's curvature in the plane of two axes, in 1/mₑ². For a field along axis 3, r₃ = A₁₂/(S₁S₂), and likewise for the others. None is given where the carriers would have to move along an axis with a mass over 3, since they would hop. A time that changes with energy would raise r. The fit and these sums took 24 s on 16 CPUs (Intel Xeon @ 2.80GHz).

For electrons, axes 1, 2 and 3 lie along (−0.90, 0.43, −0.12), (0.12, 0.50, 0.86) and [0 2 −1].

| T (K) | Per cm³ | S₁ | S₂ | S₃ | A₂₃ | A₁₃ | A₁₂ | r₃ |
| --- | --- | --- | --- | --- | --- | --- | --- | --- |
| 300 | 10¹⁷ | 0.9751 | 0.5519 | 0.2477 | 0.1015 | 0.2476 | 0.5794 | 1.08 |
| 300 | 10¹⁹ | 0.9687 | 0.5441 | 0.2460 | 0.09812 | 0.2440 | 0.5686 | 1.08 |
| 300 | 10²⁰ | 0.9134 | 0.4818 | 0.2345 | 0.07525 | 0.2173 | 0.4835 | 1.10 |
| 600 | 10¹⁷ | 0.6535 | 0.2870 | 0.1834 | 0.03578 | 0.1271 | 0.2562 | 1.37 |
| 600 | 10¹⁹ | 0.6504 | 0.2845 | 0.1828 | 0.03516 | 0.1259 | 0.2531 | 1.37 |
| 600 | 10²⁰ | 0.6241 | 0.2634 | 0.1776 | 0.03015 | 0.1163 | 0.2276 | 1.39 |
| 900 | 10¹⁷ | 0.4784 | 0.1740 | 0.1444 | 0.01768 | 0.07277 | 0.1348 | 1.63 |
| 900 | 10¹⁹ | 0.4770 | 0.1730 | 0.1441 | 0.01750 | 0.07230 | 0.1337 | 1.63 |
| 900 | 10²⁰ | 0.4646 | 0.1645 | 0.1415 | 0.01597 | 0.06826 | 0.1243 | 1.64 |

### Limits

A mass's error bar is its largest change when a tenth of the k-points is left out of the fit. That covers the sampling alone, and not the functional or the model. Along [−1 2 0] and (0.22, 0.07, 0.97) the holes' mass is over 3, so their motion that way would be by hopping, and band transport's values along it aren't to be believed. Along [0 2 −1] the electrons' mass is over 3, so their motion that way would be by hopping, and band transport's values along it aren't to be believed. No Boltzmann mobility is given. It would need the static permittivity and the elastic constants of this cell from DFT. Whether the crystal can be doped is a question for its defects.

## Thermoelectric transport in Mg5Sb4S2O9 (S11)

The bands are VASP's, in r²SCAN, with a Hubbard U where the polymorph has one.

The values are those of state S11, which stands for the polymorph. The bands, and any rates of scattering, are those of the calculation of the carriers.

### From the bands alone

The Seebeck coefficient S is the mean entropy that a carrier takes with it, over its charge. It depends on how the time between collisions changes with energy, and not on its size, so with few carriers, all of one kind, the bands nearly settle it. Rigid bands are filled to each doping. Two simple models show how much it hangs on the scattering: one time for all carriers, and a rate in proportion to the density of states, as sound waves give. σ/τ is the conductivity for each second of that one time. A mean S is tr(σS)/tr σ, in which each direction counts by its conductivity, so off-diagonal terms can put it outside the three entries shown. The second model's rate can turn the sign of S, which is that model's doing and no prediction. Where heat excites about as many carriers as the doping gives, electrons and holes cancel in S, which then hangs on the gap and on the ratio of their times.

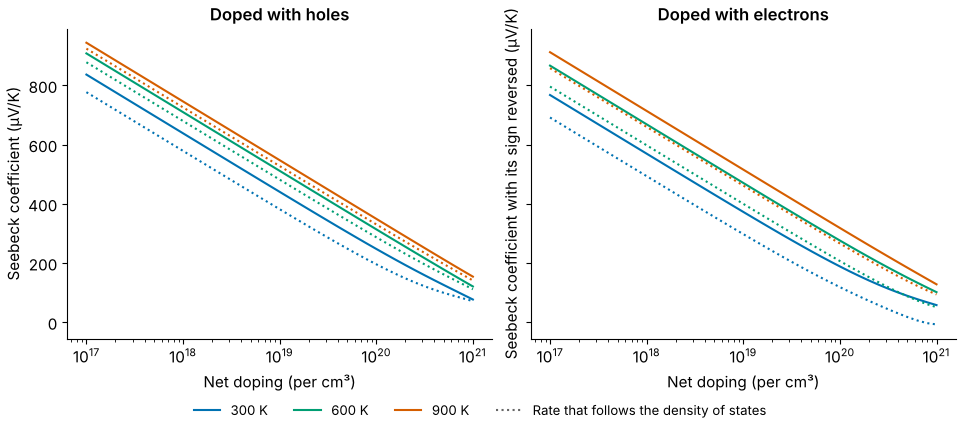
The Seebeck coefficient of Mg5Sb4S2O9 (S11) from its bands alone, for grains side by side. Solid lines give every carrier the same time between collisions, and dotted ones a rate of scattering in proportion to the density of states.

With holes, BoltzTraP2's sums give the following, with S in μV/K:

| T (K) | Net doping per cm³ | Fermi level into the band (eV) | S xx | S yy | S zz | Mean S | Mean S in the second model | σ/τ (S/(m s)) |
| --- | --- | --- | --- | --- | --- | --- | --- | --- |
| 300 | 10¹⁷ | −0.187 | +859 | +836 | +786 | +837 | +777 | 1.05×10¹⁵ |
| 300 | 3×10¹⁷ | −0.159 | +764 | +742 | +691 | +742 | +683 | 3.15×10¹⁵ |
| 300 | 10¹⁸ | −0.127 | +661 | +638 | +587 | +638 | +579 | 1.05×10¹⁶ |
| 300 | 3×10¹⁸ | −0.099 | +566 | +543 | +493 | +544 | +485 | 3.15×10¹⁶ |
| 300 | 10¹⁹ | −0.067 | +463 | +440 | +389 | +441 | +382 | 1.05×10¹⁷ |
| 300 | 3×10¹⁹ | −0.038 | +370 | +346 | +295 | +347 | +290 | 3.13×10¹⁷ |
| 300 | 10²⁰ | −0.003 | +270 | +246 | +193 | +248 | +196 | 1.03×10¹⁸ |
| 300 | 3×10²⁰ | +0.037 | +185 | +158 | +104 | +163 | +124 | 2.96×10¹⁸ |
| 300 | 10²¹ | +0.102 | +94 | +58 | +21 | +77 | +71 | 8.79×10¹⁸ |
| 600 | 10¹⁷ | −0.431 | +931 | +888 | +851 | +908 | +878 | 8.91×10¹⁴ |
| 600 | 3×10¹⁷ | −0.374 | +837 | +793 | +756 | +814 | +784 | 2.67×10¹⁵ |
| 600 | 10¹⁸ | −0.312 | +733 | +689 | +652 | +710 | +680 | 8.91×10¹⁵ |
| 600 | 3×10¹⁸ | −0.255 | +638 | +595 | +558 | +615 | +585 | 2.67×10¹⁶ |
| 600 | 10¹⁹ | −0.192 | +535 | +491 | +454 | +512 | +482 | 8.90×10¹⁶ |
| 600 | 3×10¹⁹ | −0.135 | +440 | +396 | +359 | +417 | +388 | 2.66×10¹⁷ |
| 600 | 10²⁰ | −0.070 | +337 | +292 | +256 | +314 | +287 | 8.79×10¹⁷ |
| 600 | 3×10²⁰ | −0.005 | +243 | +196 | +163 | +221 | +200 | 2.56×10¹⁸ |
| 600 | 10²¹ | +0.087 | +140 | +84 | +67 | +121 | +111 | 7.75×10¹⁸ |
| 900 | 10¹⁷ | −0.692 | +965 | +908 | +892 | +944 | +924 | 7.78×10¹⁴ |
| 900 | 3×10¹⁷ | −0.607 | +870 | +814 | +797 | +850 | +830 | 2.33×10¹⁵ |
| 900 | 10¹⁸ | −0.513 | +767 | +710 | +693 | +746 | +726 | 7.78×10¹⁵ |
| 900 | 3×10¹⁸ | −0.428 | +672 | +615 | +599 | +651 | +631 | 2.33×10¹⁶ |
| 900 | 10¹⁹ | −0.335 | +568 | +511 | +495 | +548 | +528 | 7.77×10¹⁶ |
| 900 | 3×10¹⁹ | −0.249 | +474 | +417 | +401 | +453 | +433 | 2.33×10¹⁷ |
| 900 | 10²⁰ | −0.153 | +370 | +312 | +297 | +349 | +331 | 7.69×10¹⁷ |
| 900 | 3×10²⁰ | −0.060 | +275 | +215 | +204 | +255 | +238 | 2.26×10¹⁸ |
| 900 | 10²¹ | +0.060 | +172 | +104 | +108 | +154 | +141 | 6.95×10¹⁸ |

With four different tenths of the k-points left out of the fit, the mean S at 300 K and 10¹⁹ holes per cm³ is +440.5, +439.3, +440.3 and +441.7.

With electrons, BoltzTraP2's sums give the following, with S in μV/K:

| T (K) | Net doping per cm³ | Fermi level into the band (eV) | S xx | S yy | S zz | Mean S | Mean S in the second model | σ/τ (S/(m s)) |
| --- | --- | --- | --- | --- | --- | --- | --- | --- |
| 300 | 10¹⁷ | −0.166 | −784 | −765 | −757 | −768 | −692 | 1.67×10¹⁵ |
| 300 | 3×10¹⁷ | −0.137 | −689 | −670 | −662 | −673 | −597 | 5.00×10¹⁵ |
| 300 | 10¹⁸ | −0.106 | −586 | −567 | −559 | −570 | −494 | 1.67×10¹⁶ |
| 300 | 3×10¹⁸ | −0.077 | −492 | −472 | −464 | −475 | −399 | 4.99×10¹⁶ |
| 300 | 10¹⁹ | −0.046 | −389 | −370 | −362 | −373 | −298 | 1.65×10¹⁷ |
| 300 | 3×10¹⁹ | −0.015 | −299 | −280 | −270 | −282 | −208 | 4.87×10¹⁷ |
| 300 | 10²⁰ | +0.024 | −207 | −188 | −174 | −188 | −119 | 1.53×10¹⁸ |
| 300 | 3×10²⁰ | +0.069 | −137 | −114 | −98 | −116 | −47 | 3.95×10¹⁸ |
| 300 | 10²¹ | +0.134 | −82 | −43 | −30 | −58 | +8 | 8.71×10¹⁸ |
| 600 | 10¹⁷ | −0.405 | −894 | −859 | −841 | −867 | −796 | 1.06×10¹⁵ |
| 600 | 3×10¹⁷ | −0.348 | −799 | −765 | −746 | −772 | −702 | 3.17×10¹⁵ |
| 600 | 10¹⁸ | −0.286 | −696 | −661 | −642 | −669 | −598 | 1.06×10¹⁶ |
| 600 | 3×10¹⁸ | −0.229 | −601 | −566 | −548 | −574 | −503 | 3.16×10¹⁶ |
| 600 | 10¹⁹ | −0.166 | −498 | −463 | −444 | −471 | −400 | 1.05×10¹⁷ |
| 600 | 3×10¹⁹ | −0.108 | −404 | −369 | −350 | −377 | −307 | 3.12×10¹⁷ |
| 600 | 10²⁰ | −0.043 | −303 | −268 | −248 | −276 | −207 | 1.00×10¹⁸ |
| 600 | 3×10²⁰ | +0.022 | −216 | −179 | −158 | −189 | −122 | 2.72×10¹⁸ |
| 600 | 10²¹ | +0.110 | −127 | −88 | −62 | −102 | −51 | 6.91×10¹⁸ |
| 900 | 10¹⁷ | −0.669 | −935 | −905 | −882 | −912 | −858 | 7.48×10¹⁴ |
| 900 | 3×10¹⁷ | −0.583 | −840 | −811 | −787 | −818 | −764 | 2.25×10¹⁵ |
| 900 | 10¹⁸ | −0.490 | −737 | −707 | −683 | −714 | −660 | 7.48×10¹⁵ |
| 900 | 3×10¹⁸ | −0.405 | −642 | −612 | −589 | −619 | −565 | 2.24×10¹⁶ |
| 900 | 10¹⁹ | −0.311 | −538 | −509 | −485 | −516 | −462 | 7.46×10¹⁶ |
| 900 | 3×10¹⁹ | −0.225 | −444 | −414 | −390 | −421 | −368 | 2.22×10¹⁷ |
| 900 | 10²⁰ | −0.129 | −341 | −311 | −287 | −318 | −266 | 7.24×10¹⁷ |
| 900 | 3×10²⁰ | −0.038 | −248 | −219 | −193 | −226 | −177 | 2.04×10¹⁸ |
| 900 | 10²¹ | +0.078 | −146 | −122 | −91 | −128 | −94 | 5.60×10¹⁸ |

With four different tenths of the k-points left out of the fit, the mean S at 300 K and 10¹⁹ electrons per cm³ is −371.9, −372.8, −372.3 and −372.3.

### Limits

The error bar on a Seebeck coefficient from the bands alone is its largest change when a tenth of the k-points is left out of the fit. That covers the sampling alone, and not the functional or the model. Along [−1 2 0] and (0.22, 0.07, 0.97) the holes' mass is over 3, so their motion that way would be by hopping, and band transport's values along it aren't to be believed. Along [0 2 −1] the electrons' mass is over 3, so their motion that way would be by hopping, and band transport's values along it aren't to be believed. No power factor is given. It would need the static permittivity and the elastic constants of this cell from DFT. The bands are taken as rigid, and as they are at 0 K. Whether the crystal can be doped so far, or survives these temperatures, isn't decided here.
